# Simulated properties of Sc2Ti3Si3H30, polymorph S27

The nominal charges in Sc2Ti3Si3H30 are Sc +3, Ti +4, Si +4 and H -1. A structure search gave the polymorphs and their orderings their names. “The learned potential” is the interatomic potential of that search. PET-MAD and PET-OMat are open learned potentials, and are named wherever they're used. Our DFT code, like VASP, is a plane-wave DFT code. These logs supplement a report on the compound, whose other calculations supply the inputs that aren't derived here.

S27, an ordered state, as relaxed in r²SCAN+rVV10 with no U, in fractional coordinates:
P1; a 3.356, b 4.874, c 26.313, α 88.9, β 88.3, γ 90.0
Sc 0.663 0.444 0.161
Sc 0.599 0.488 0.439
Ti 0.154 0.951 0.196
Ti 0.629 0.208 0.308
Ti 0.108 0.985 0.400
Si 0.640 0.736 0.261
Si 0.144 0.413 0.243
Si 0.620 0.711 0.348
H 0.134 0.016 0.571
H 0.825 0.450 0.630
H 0.845 0.444 0.751
H 0.730 0.423 0.864
H 0.166 0.962 0.056
H 0.717 0.019 0.937
H 0.955 0.558 0.618
H 0.158 0.928 0.804
H 0.599 0.943 0.440
H 0.464 0.513 0.522
H 0.122 0.200 0.338
H 0.576 0.479 0.075
H 0.097 0.699 0.449
H 0.156 0.951 0.027
H 0.661 0.011 0.167
H 0.694 0.512 0.522
H 0.465 0.943 0.673
H 0.281 0.035 0.816
H 0.851 0.923 0.923
H 0.209 0.410 0.976
H 0.600 0.533 0.854
H 0.336 0.050 0.686
H 0.947 0.539 0.732
H 0.793 0.435 0.075
H 0.116 0.000 0.543
H 0.097 0.261 0.449
H 0.168 0.692 0.142
H 0.612 0.204 0.382
H 0.355 0.517 0.967
H 0.166 0.216 0.140
Sc has 7 or 8 H at 1.99–2.30 Å; Ti has 3 to 7 H at 1.86–2.04 Å; H–H contacts of 0.74–0.77 Å; Ti–Si contacts of 2.55 Å.
By those neighbours, the Sc polyhedra share edges with one another and form chains; the Ti polyhedra share corners and edges with one another and form chains; no two Si share an anion. All the bonds between cations and anions together form isolated groups and sheets.

A calculation below may use another cell or other axes, or relax the structure again.

## Charges and bonding of Sc2Ti3Si3H30 in polymorph S27

It is one ordered structure, in space group P1.

Bader's analysis divides space at the surfaces across which the electron density has no gradient, so that each nucleus has a basin. The basins were found in the density of all electrons, rebuilt from the projector-augmented waves, with the weights of Yu and Trinkle in critic2. The smooth valence density was then added up in them, since a grid can't resolve the cusps at the nuclei.

The cell has 38 atoms, and these vectors in Å, which fix the axes x, y and z and all fractional coordinates: a₁ = (3.3556, 0.0000, 0.0023); a₂ = (0.0022, 4.8737, 0.0102); a₃ = (0.7535, 0.4499, 26.2989). The density is that of r²SCAN+rVV10 in VASP at 600 eV, on a 10×7×2 mesh of k-points, and is tabulated on a grid of 48×72×384 points.

```
       N       E                     dE             d eps       ncg     rms          rms(c)
DAV:   1    -0.210387701319E+03   -0.21039E+03   -0.17816E+01 21544   0.214E+01    0.865E+00
DAV:   2    -0.239927395210E+03   -0.29540E+02   -0.15401E+02 22784   0.620E+01    0.343E+01
DAV:   3    -0.209632143541E+03    0.30295E+02   -0.15563E+02 21230   0.566E+01    0.156E+01
DAV:   4    -0.207376373950E+03    0.22558E+01   -0.18508E+01 21368   0.242E+01    0.435E+00
DAV:   5    -0.207340290293E+03    0.36084E-01   -0.15536E+00 21488   0.689E+00    0.305E+00
DAV:   6    -0.207165603931E+03    0.17469E+00   -0.57223E-01 22328   0.445E+00    0.189E+00
DAV:   7    -0.207130319025E+03    0.35285E-01   -0.25525E-01 22576   0.325E+00    0.100E+00
DAV:   8    -0.207131826069E+03   -0.15070E-02   -0.44449E-02 21760   0.127E+00    0.691E-01
DAV:   9    -0.207131539766E+03    0.28630E-03   -0.25410E-02 22416   0.143E+00    0.411E-01
DAV:  10    -0.207128673523E+03    0.28662E-02   -0.13902E-02 21872   0.864E-01    0.140E-01
DAV:  11    -0.207128568768E+03    0.10476E-03   -0.17919E-03 22096   0.279E-01    0.856E-02
DAV:  12    -0.207128428832E+03    0.13994E-03   -0.53424E-04 21576   0.168E-01    0.243E-02
DAV:  13    -0.207128424561E+03    0.42712E-05   -0.17678E-04 18704   0.700E-02    0.184E-02
DAV:  14    -0.207128403184E+03    0.21377E-04   -0.10051E-05 13464   0.485E-02    0.117E-02
DAV:  15    -0.207128385477E+03    0.17707E-04   -0.26108E-05 15184   0.464E-02    0.495E-03
DAV:  16    -0.207128384035E+03    0.14419E-05   -0.27595E-05 14616   0.291E-02
   1 F= -.20712838E+03 E0= -.20711403E+03  d E =-.287089E-01
```

This is critic2's table, with the atoms in order of atomic number. Volumes are in bohr³, each of 0.14818 Å³. The last column has the valence electrons in each basin, and the columns cp, ncp and mult, which label the sites, aren't used. Nor are Pop and Lap, the sums of the whole density and its Laplacian, which the cusps spoil.

```
* Integrated atomic properties
# Integrable properties 1 to 4
# Id   cp   ncp   Name  Z   mult     Volume            Pop             Lap          electrons
  1    1    1      H    1   --   8.81973534E+01  1.02737688E+00  9.63846351E-03  1.02746950E+00
  2    2    2      H    1   --   8.39855347E+01  1.00643316E+00 -2.29663219E-02  1.00650352E+00
  3    3    3      H    1   --   9.16737910E+01  1.00550504E+00  1.18622622E-02  1.00554689E+00
  4    4    4      H    1   --   8.43314301E+01  1.01054640E+00  2.81291036E-02  1.01054531E+00
  5    5    5      H    1   --   6.66264140E+01  9.79048651E-01 -2.25667768E-02  9.79046889E-01
  6    6    6      H    1   --   7.94252652E+01  9.90260016E-01 -3.43814907E-04  9.90158555E-01
  7    7    7      H    1   --   8.06427528E+01  9.94472898E-01 -1.26014522E-02  9.94457017E-01
  8    8    8      H    1   --   8.91076321E+01  9.94284826E-01  2.67918977E-03  9.94242476E-01
  9    9    9      H    1   --   5.69165629E+01  1.53012978E+00  5.07733655E-01  1.53012917E+00
  10   10   10     H    1   --   6.02839113E+01  1.03386412E+00 -1.17495170E-01  1.03387736E+00
  11   11   11     H    1   --   3.93504655E+01  1.57366636E+00 -5.25439890E-02  1.57365249E+00
  12   12   12     H    1   --   5.95827852E+01  1.00836496E+00  1.44358099E-01  1.00840676E+00
  13   13   13     H    1   --   5.56577122E+01  1.64764900E+00 -1.38724678E-01  1.64767645E+00
  14   14   14     H    1   --   8.38949573E+01  1.03346456E+00 -1.31238731E-02  1.03356172E+00
  15   15   15     H    1   --   5.22921045E+01  1.62288752E+00 -7.93876972E-01  1.62290748E+00
  16   16   16     H    1   --   6.03404858E+01  1.03250819E+00 -1.53471589E-01  1.03252019E+00
  17   17   17     H    1   --   8.81810671E+01  9.93954574E-01 -6.66080130E-03  9.93931136E-01
  18   18   18     H    1   --   8.88358805E+01  1.00562492E+00  3.80143916E-03  1.00563511E+00
  19   19   19     H    1   --   8.52716043E+01  1.00962837E+00  1.05121026E-02  1.00963367E+00
  20   20   20     H    1   --   7.97887623E+01  1.00362558E+00 -4.43295931E-03  1.00361467E+00
  21   21   21     H    1   --   8.29413652E+01  9.89372259E-01 -2.71562139E-02  9.89261871E-01
  22   22   22     H    1   --   9.03553106E+01  1.00587727E+00 -5.94908504E-03  1.00593154E+00
  23   23   23     H    1   --   8.77046216E+01  9.94732084E-01  7.60277945E-03  9.94708876E-01
  24   24   24     H    1   --   5.88916704E+01  1.00724793E+00  1.24518162E-01  1.00726117E+00
  25   25   25     H    1   --   6.87105734E+01  9.85572799E-01 -2.74526792E-02  9.85560833E-01
  26   26   26     H    1   --   6.23687958E+01  1.67344579E+00 -6.99880808E-03  1.67345695E+00
  27   27   27     H    1   --   6.55100701E+01  1.64812170E+00  6.10799345E-03  1.64814673E+00
  28   28   28     H    1   --   3.69754614E+01  1.56658401E+00  7.87739773E-02  1.56659967E+00
  29   29   29     H    1   --   7.90227109E+01  9.96672014E-01 -5.52081803E-02  9.96631562E-01
  30   30   30     H    1   --   6.01977111E+01  1.59269221E+00  2.28037218E-01  1.59270956E+00
  31   31   31     Si   14  --   1.18811691E+02  1.49992493E+01  1.61399867E-01  4.60933974E+00
  32   32   32     Si   14  --   1.28743137E+02  1.52391237E+01 -1.98356634E-01  5.02454508E+00
  33   33   33     Si   14  --   1.36027585E+02  1.48118299E+01  1.43827222E-01  4.81165887E+00
  34   34   34     Sc   21  --   7.26002508E+01  2.22970409E+01  6.27155685E-01  9.36851530E+00
  35   35   35     Sc   21  --   7.33891891E+01  1.96017810E+01 -2.27002055E-02  9.36998031E+00
  36   36   36     Ti   22  --   7.06059840E+01  1.96806771E+01  1.58995554E-02  1.06770152E+01
  37   37   37     Ti   22  --   6.85370248E+01  2.05260236E+01 -3.81000059E-01  1.06178102E+01
  38   38   38     Ti   22  --   6.64779898E+01  2.04221640E+01 -4.84065102E-02  1.05573499E+01
------------------------------------------------------------------------------------------------
  Sum                            2.90225761E+03  1.82541503E+02 -4.06956413E-12  9.99999997E+01
```

critic2 took 4.2 s, reading the grids included, with 16 threads (Intel(R) Xeon(R) Processor @ 2.80GHz).

The basins hold 100.000 of the cell's 100 valence electrons, and fill 430.07 of its 430.07 Å³. An atom's charge is the valence count that the calculation gives it, less the electrons N in its basin. Its radius is that of a sphere of the basin's volume.

| Site | Atoms | Fractional position | Valence | N | Charge (e) | Volume (Å³) | Radius (Å) |
| --- | --- | --- | --- | --- | --- | --- | --- |
| Sc1 | 1 | 0.663 0.444 0.161 | 11 | 9.368 | +1.632 | 10.76 | 1.37 |
| Sc2 | 1 | 0.599 0.488 0.439 | 11 | 9.370 | +1.630 | 10.88 | 1.37 |
| Ti1 | 1 | 0.154 0.951 0.196 | 12 | 10.677 | +1.323 | 10.46 | 1.36 |
| Ti2 | 1 | 0.629 0.208 0.308 | 12 | 10.618 | +1.382 | 10.16 | 1.34 |
| Ti3 | 1 | 0.108 0.985 0.400 | 12 | 10.557 | +1.443 | 9.85 | 1.33 |
| Si1 | 1 | 0.640 0.736 0.261 | 4 | 4.609 | -0.609 | 17.61 | 1.61 |
| Si2 | 1 | 0.144 0.413 0.243 | 4 | 5.024 | -1.024 | 19.08 | 1.66 |
| Si3 | 1 | 0.620 0.711 0.348 | 4 | 4.812 | -0.812 | 20.16 | 1.69 |
| H1 | 1 | 0.134 0.016 0.571 | 1 | 1.028 | -0.028 | 13.07 | 1.46 |
| H2 | 1 | 0.825 0.450 0.630 | 1 | 1.006 | -0.006 | 12.45 | 1.44 |
| H3 | 1 | 0.845 0.444 0.751 | 1 | 1.006 | -0.006 | 13.58 | 1.48 |
| H4 | 1 | 0.730 0.423 0.864 | 1 | 1.010 | -0.010 | 12.50 | 1.44 |
| H5 | 1 | 0.166 0.962 0.056 | 1 | 0.979 | +0.021 | 9.87 | 1.33 |
| H6 | 1 | 0.717 0.019 0.937 | 1 | 0.990 | +0.010 | 11.77 | 1.41 |
| H7 | 1 | 0.955 0.558 0.618 | 1 | 0.995 | +0.005 | 11.95 | 1.42 |
| H8 | 1 | 0.158 0.928 0.804 | 1 | 0.994 | +0.006 | 13.20 | 1.47 |
| H9 | 1 | 0.599 0.943 0.440 | 1 | 1.530 | -0.530 | 8.43 | 1.26 |
| H10 | 1 | 0.464 0.513 0.522 | 1 | 1.034 | -0.034 | 8.93 | 1.29 |
| H11 | 1 | 0.122 0.200 0.338 | 1 | 1.574 | -0.574 | 5.83 | 1.12 |
| H12 | 1 | 0.576 0.479 0.075 | 1 | 1.008 | -0.008 | 8.83 | 1.28 |
| H13 | 1 | 0.097 0.699 0.449 | 1 | 1.648 | -0.648 | 8.25 | 1.25 |
| H14 | 1 | 0.156 0.951 0.027 | 1 | 1.034 | -0.034 | 12.43 | 1.44 |
| H15 | 1 | 0.661 0.011 0.167 | 1 | 1.623 | -0.623 | 7.75 | 1.23 |
| H16 | 1 | 0.694 0.512 0.522 | 1 | 1.032 | -0.032 | 8.94 | 1.29 |
| H17 | 1 | 0.465 0.943 0.673 | 1 | 0.994 | +0.006 | 13.07 | 1.46 |
| H18 | 1 | 0.281 0.035 0.816 | 1 | 1.006 | -0.006 | 13.16 | 1.46 |
| H19 | 1 | 0.851 0.923 0.923 | 1 | 1.010 | -0.010 | 12.64 | 1.44 |
| H20 | 1 | 0.209 0.410 0.976 | 1 | 1.004 | -0.004 | 11.82 | 1.41 |
| H21 | 1 | 0.600 0.533 0.854 | 1 | 0.989 | +0.011 | 12.29 | 1.43 |
| H22 | 1 | 0.336 0.050 0.686 | 1 | 1.006 | -0.006 | 13.39 | 1.47 |
| H23 | 1 | 0.947 0.539 0.732 | 1 | 0.995 | +0.005 | 13.00 | 1.46 |
| H24 | 1 | 0.793 0.435 0.075 | 1 | 1.007 | -0.007 | 8.73 | 1.28 |
| H25 | 1 | 0.116 0.000 0.543 | 1 | 0.986 | +0.014 | 10.18 | 1.34 |
| H26 | 1 | 0.097 0.261 0.449 | 1 | 1.673 | -0.673 | 9.24 | 1.30 |
| H27 | 1 | 0.168 0.692 0.142 | 1 | 1.648 | -0.648 | 9.71 | 1.32 |
| H28 | 1 | 0.612 0.204 0.382 | 1 | 1.567 | -0.567 | 5.48 | 1.09 |
| H29 | 1 | 0.355 0.517 0.967 | 1 | 0.997 | +0.003 | 11.71 | 1.41 |
| H30 | 1 | 0.166 0.216 0.140 | 1 | 1.593 | -0.593 | 8.92 | 1.29 |

For an error bar the charges were found again in r²SCAN with lighter settings: 500 eV, a 7×5×1 mesh, a grid of 40×60×320 points and no rVV10.

```
* Integrated atomic properties
# Integrable properties 1 to 4
# Id   cp   ncp   Name  Z   mult     Volume            Pop             Lap          electrons
  1    1    1      H    1   --   8.81617735E+01  1.02753558E+00  2.77203546E-02  1.02753922E+00
  2    2    2      H    1   --   8.40888298E+01  1.00866064E+00 -8.00142306E-05  1.00808768E+00
  3    3    3      H    1   --   9.08277319E+01  9.93538731E-01  3.55847384E-03  9.93411062E-01
  4    4    4      H    1   --   8.39340215E+01  1.00192670E+00  1.79521994E-03  1.00198430E+00
  5    5    5      H    1   --   6.61329257E+01  9.71617047E-01 -2.46232735E-02  9.71396622E-01
  6    6    6      H    1   --   8.03692810E+01  1.00585629E+00  6.95875126E-03  1.00550021E+00
  7    7    7      H    1   --   8.05560377E+01  9.92606934E-01  9.47314883E-03  9.91957532E-01
  8    8    8      H    1   --   8.75289314E+01  9.72475753E-01  1.48530881E-02  9.72502367E-01
  9    9    9      H    1   --   5.68552182E+01  1.53313303E+00 -3.00418574E-01  1.53352472E+00
  10   10   10     H    1   --   6.02228722E+01  1.03486085E+00  4.59924206E-02  1.03533446E+00
  11   11   11     H    1   --   3.93253953E+01  1.57349341E+00  5.89224093E-02  1.57332504E+00
  12   12   12     H    1   --   5.93726032E+01  1.00479957E+00 -1.35887989E-02  1.00499387E+00
  13   13   13     H    1   --   5.56933570E+01  1.64812759E+00  3.85760480E-02  1.64842073E+00
  14   14   14     H    1   --   8.41948820E+01  1.03999787E+00 -6.15180381E-02  1.03981995E+00
  15   15   15     H    1   --   5.22451737E+01  1.62238803E+00  2.25573627E-01  1.62235040E+00
  16   16   16     H    1   --   6.02243577E+01  1.03108226E+00  5.42260837E-02  1.03155011E+00
  17   17   17     H    1   --   8.83033298E+01  9.97053281E-01 -2.06588668E-02  9.96351641E-01
  18   18   18     H    1   --   9.02083706E+01  1.02719562E+00  1.11740407E-02  1.02745587E+00
  19   19   19     H    1   --   8.44611951E+01  9.94244114E-01 -7.34825045E-04  9.93978444E-01
  20   20   20     H    1   --   8.10140478E+01  1.02330102E+00 -5.84125971E-03  1.02299767E+00
  21   21   21     H    1   --   8.33159197E+01  9.98049910E-01 -3.51565506E-03  9.98117724E-01
  22   22   22     H    1   --   9.03798600E+01  1.00291823E+00 -1.63908155E-02  1.00236888E+00
  23   23   23     H    1   --   8.85182963E+01  1.00663810E+00  3.84207403E-04  1.00640553E+00
  24   24   24     H    1   --   5.89494703E+01  1.01049407E+00 -1.54460578E-02  1.01073204E+00
  25   25   25     H    1   --   6.88799482E+01  9.85479421E-01 -4.05591256E-02  9.85549670E-01
  26   26   26     H    1   --   6.24810172E+01  1.67435679E+00  2.67851018E-02  1.67481568E+00
  27   27   27     H    1   --   6.56369274E+01  1.64920225E+00 -2.34124223E-03  1.64940135E+00
  28   28   28     H    1   --   3.71897290E+01  1.57355282E+00 -7.06083526E-02  1.57355873E+00
  29   29   29     H    1   --   7.77899071E+01  9.77142323E-01  2.33483960E-03  9.76654570E-01
  30   30   30     H    1   --   6.03955495E+01  1.59563504E+00  3.44215451E-02  1.59581652E+00
  31   31   31     Si   14  --   1.18696406E+02  1.41630929E+01 -1.41694768E-01  4.60679923E+00
  32   32   32     Si   14  --   1.28292022E+02  1.47620036E+01  3.49520327E-02  5.00520191E+00
  33   33   33     Si   14  --   1.36108744E+02  1.44269090E+01  1.16637000E-01  4.81490877E+00
  34   34   34     Sc   21  --   7.26558444E+01  1.80894487E+01  7.77674934E-02  9.36811571E+00
  35   35   35     Sc   21  --   7.34111133E+01  1.88492385E+01 -1.48835198E-02  9.36818494E+00
  36   36   36     Ti   22  --   7.06383444E+01  2.17258519E+01 -2.58472427E-01  1.06757867E+01
  37   37   37     Ti   22  --   6.83611880E+01  1.95353744E+01  4.98327071E-02  1.06105771E+01
  38   38   38     Ti   22  --   6.63233339E+01  2.11652538E+01  1.48015502E-01  1.05505536E+01
  39    --   --    ??   --  --   5.13657683E-01  2.40045326E-02  1.42152009E-03  2.39696254E-02
------------------------------------------------------------------------------------------------
  Sum                            2.90225761E+03  1.77718541E+02 -7.10146351E-13  1.00000000E+02
```

critic2 took 5.5 s, reading the grids included, with 16 threads (AMD EPYC).

The error bar is the size of the change in each element's mean. It covers the settings, but neither the functional nor the choice of how to divide space.

| Element | First run (e) | Lighter settings (e) | ± |
| --- | --- | --- | --- |
| Sc | +1.631 | +1.632 | 0.001 |
| Ti | +1.383 | +1.388 | 0.005 |
| Si | -0.815 | -0.809 | 0.006 |
| H | -0.165 | -0.166 | 0.000 |

Hirshfeld's rule divides space otherwise. It shares the density at each point among the atoms in proportion to their free, neutral densities, and usually gives smaller charges. Here it was applied to the smooth valence density of the first run.

```
* Integrated atomic properties
# Integrable properties 1 to 4
# Id   cp   ncp   Name  Z   mult     Volume            Pop             Lap          electrons
  1    1    1      H    1   --   8.13338408E+01  1.00461259E+00 -2.74993963E-02  1.00463986E+00
  2    2    2      H    1   --   8.34459441E+01  9.98774449E-01 -2.74303348E-03  9.98803669E-01
  3    3    3      H    1   --   9.05884533E+01  1.00033228E+00  1.36175548E-03  1.00034100E+00
  4    4    4      H    1   --   8.37865177E+01  1.00002028E+00 -5.19386576E-04  9.99963040E-01
  5    5    5      H    1   --   6.79894807E+01  9.95722882E-01 -1.41051156E-02  9.95756303E-01
  6    6    6      H    1   --   8.06002279E+01  9.99425879E-01 -4.01554039E-03  9.99386984E-01
  7    7    7      H    1   --   8.05570992E+01  9.99745578E-01 -5.63211640E-03  9.99769553E-01
  8    8    8      H    1   --   8.92293068E+01  9.99364622E-01  6.41442987E-04  9.99346744E-01
  9    9    9      H    1   --   3.19364060E+01  1.09020491E+00  4.60927401E-03  1.08852620E+00
  10   10   10     H    1   --   5.55895653E+01  9.79195800E-01 -1.67839971E-02  9.78906345E-01
  11   11   11     H    1   --   2.38297050E+01  1.11996198E+00  1.75829591E-01  1.11698268E+00
  12   12   12     H    1   --   5.67177857E+01  9.69110290E-01 -1.43688237E-02  9.68904286E-01
  13   13   13     H    1   --   3.09302365E+01  1.14546485E+00  3.94222166E-02  1.14355247E+00
  14   14   14     H    1   --   7.71275931E+01  1.00804497E+00 -2.78375343E-02  1.00807563E+00
  15   15   15     H    1   --   2.88641957E+01  1.12179121E+00  1.06836538E-01  1.11961834E+00
  16   16   16     H    1   --   5.54624772E+01  9.78773833E-01 -1.62697051E-02  9.78491219E-01
  17   17   17     H    1   --   8.80996263E+01  9.99785987E-01 -3.04409515E-03  9.99802329E-01
  18   18   18     H    1   --   8.81862657E+01  1.00038322E+00 -1.17487066E-03  1.00036876E+00
  19   19   19     H    1   --   8.35858366E+01  9.98604181E-01 -2.02279700E-03  9.98555680E-01
  20   20   20     H    1   --   7.83116971E+01  9.99628653E-01 -5.57497134E-03  9.99608686E-01
  21   21   21     H    1   --   8.41226457E+01  9.99868657E-01 -4.00815618E-04  9.99816313E-01
  22   22   22     H    1   --   8.96944328E+01  9.98954236E-01 -7.22979805E-04  9.98969570E-01
  23   23   23     H    1   --   8.88472535E+01  1.00054954E+00  1.07673671E-03  1.00055858E+00
  24   24   24     H    1   --   5.63197971E+01  9.69860352E-01 -1.49974996E-02  9.69634328E-01
  25   25   25     H    1   --   6.95542632E+01  9.94251340E-01 -2.50132182E-02  9.94277213E-01
  26   26   26     H    1   --   3.25543011E+01  1.14580918E+00 -6.88563200E-04  1.14409722E+00
  27   27   27     H    1   --   3.52027873E+01  1.13306775E+00 -7.05818619E-02  1.13151458E+00
  28   28   28     H    1   --   2.28044460E+01  1.09871048E+00  1.42062710E-01  1.09600553E+00
  29   29   29     H    1   --   7.95917367E+01  9.98801583E-01 -3.93637962E-04  9.98771912E-01
  30   30   30     H    1   --   3.43760169E+01  1.12555079E+00 -3.79669055E-02  1.12400256E+00
  31   31   31     Si   14  --   9.93120816E+01  1.44020161E+01 -4.20542318E-02  4.04546336E+00
  32   32   32     Si   14  --   9.92219172E+01  1.42820038E+01 -4.29937913E-02  4.11080528E+00
  33   33   33     Si   14  --   1.07867943E+02  1.40285044E+01  6.54117648E-03  4.07217271E+00
  34   34   34     Sc   21  --   1.45067719E+02  2.36468435E+01  3.91832564E-01  1.07030438E+01
  35   35   35     Sc   21  --   1.51520170E+02  2.09249504E+01  2.83660604E-01  1.06876096E+01
  36   36   36     Ti   22  --   1.20538458E+02  2.09073262E+01 -2.23441361E-01  1.18770071E+01
  37   37   37     Ti   22  --   1.11242404E+02  2.17726519E+01 -2.16407208E-01  1.18234976E+01
  38   38   38     Ti   22  --   1.18246979E+02  2.17028346E+01 -3.36621153E-01  1.18233527E+01
------------------------------------------------------------------------------------------------
  Sum                            2.90225761E+03  1.82541503E+02 -2.02499240E-10  9.99999997E+01
```

critic2 took 14.2 s, reading the grids included, with 16 threads (Intel(R) Xeon(R) Processor @ 2.80GHz).

| Element | Valence | Mean N | Hirshfeld charge (e) | Bader charge (e) |
| --- | --- | --- | --- | --- |
| Sc | 11 | 10.695 | +0.305 | +1.631 |
| Ti | 12 | 11.841 | +0.159 | +1.383 |
| Si | 4 | 4.076 | -0.076 | -0.815 |
| H | 1 | 1.029 | -0.029 | -0.165 |

The nominal charges are oxidation states that were assumed with the composition, and not calculated, so they need not be this structure's. Against them the mean Bader charges are Sc +1.63 for +3 (54%), Ti +1.38 for +4 (35%), Si -0.82 for +4 (the opposite sign) and H -0.17 for -1 (17%).

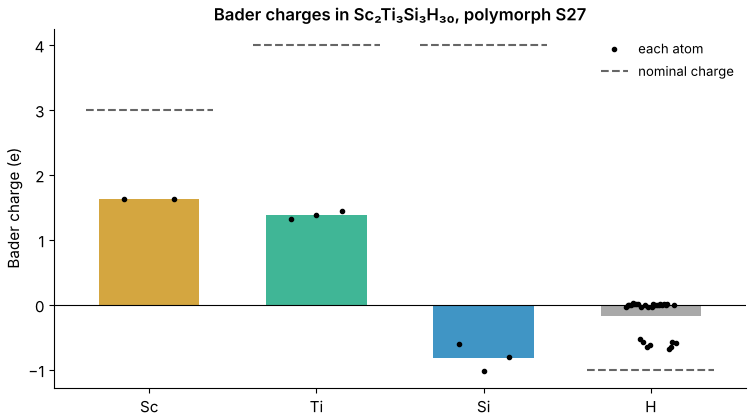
The Bader charge of each atom (dots) and each element's mean (bars), with the assumed nominal charges (dashed).

Neighbours are pairs with no third atom in the sphere that they span, and within 1.2 times either atom's nearest distance, with each distance scaled by the two covalent radii. A contact with under a fifth of the density of the densest one between the same elements is left out, as is one whose line dips twice. Along each pair's straight line the density of all electrons was interpolated, and its least value found. That lies close to the bond critical point of an unbent bond. It is low where closed shells touch, and higher where electrons are shared. Its place divides the distance into two radii.

| Pair | Distance (Å) | In the cell | Least density (e/Å³) | First radius (Å) | Second radius (Å) |
| --- | --- | --- | --- | --- | --- |
| H2–H7 | 0.744 | 1 | 1.846 | 0.37 | 0.37 |
| H17–H22 | 0.744 | 1 | 1.845 | 0.37 | 0.37 |
| H18–H8 | 0.744 | 1 | 1.846 | 0.37 | 0.37 |
| H19–H6 | 0.744 | 1 | 1.846 | 0.37 | 0.37 |
| H20–H29 | 0.744 | 1 | 1.847 | 0.37 | 0.37 |
| H21–H4 | 0.744 | 1 | 1.849 | 0.37 | 0.37 |
| H23–H3 | 0.744 | 1 | 1.848 | 0.37 | 0.37 |
| H1–H25 | 0.747 | 1 | 1.831 | 0.38 | 0.37 |
| H14–H5 | 0.747 | 1 | 1.831 | 0.38 | 0.37 |
| H12–H24 | 0.758 | 1 | 1.788 | 0.38 | 0.38 |
| H10–H16 | 0.772 | 1 | 1.720 | 0.39 | 0.39 |
| Si1–Si3 | 2.307 | 1 | 0.534 | 1.18 | 1.13 |
| Si1–Si2 | 2.357 | 2 | 0.493 | 1.15 | 1.20 |
| Ti2–H11 | 1.855 | 1 | 0.407 | 1.11 | 0.74 |
| Ti2–H11 | 1.856 | 1 | 0.406 | 1.11 | 0.74 |
| Ti1–H15 | 1.864 | 2 | 0.397 | 1.10 | 0.76 |
| Ti3–H26 | 1.871 | 1 | 0.411 | 1.10 | 0.77 |
| Ti3–H13 | 1.885 | 1 | 0.398 | 1.11 | 0.77 |
| Ti3–H11 | 1.913 | 1 | 0.356 | 1.11 | 0.80 |
| Ti1–H27 | 1.914 | 1 | 0.367 | 1.11 | 0.80 |
| Ti2–H28 | 1.940 | 1 | 0.314 | 1.13 | 0.81 |
| Ti1–H30 | 1.945 | 1 | 0.339 | 1.13 | 0.82 |
| Ti3–H9 | 1.982 | 1 | 0.317 | 1.15 | 0.83 |
| Ti3–H9 | 1.983 | 1 | 0.317 | 1.15 | 0.83 |
| Ti3–H28 | 2.038 | 1 | 0.275 | 1.16 | 0.88 |
| Ti3–H28 | 2.040 | 1 | 0.275 | 1.16 | 0.88 |
| Ti3–Si3 | 2.554 | 1 | 0.370 | 1.25 | 1.30 |
| Ti3–Si3 | 2.555 | 1 | 0.370 | 1.25 | 1.30 |
| Ti1–Si2 | 2.585 | 1 | 0.307 | 1.21 | 1.37 |
| Ti1–Si1 | 2.592 | 1 | 0.315 | 1.22 | 1.37 |
| Ti2–Si2 | 2.592 | 2 | 0.326 | 1.24 | 1.35 |
| Ti1–Si1 | 2.593 | 1 | 0.314 | 1.22 | 1.37 |
| Ti2–Si3 | 2.621 | 1 | 0.313 | 1.23 | 1.39 |
| Ti2–Si1 | 2.640 | 1 | 0.288 | 1.24 | 1.40 |
| Ti2–Si3 | 2.686 | 1 | 0.302 | 1.26 | 1.42 |
| Ti2–Si1 | 2.843 | 1 | 0.230 | 1.28 | 1.56 |
| Ti1–Si2 | 2.874 | 1 | 0.217 | 1.26 | 1.61 |
| Sc2–H13 | 1.987 | 1 | 0.314 | 1.15 | 0.83 |
| Sc2–H13 | 1.988 | 1 | 0.314 | 1.15 | 0.83 |
| Sc2–H26 | 2.022 | 1 | 0.296 | 1.17 | 0.85 |
| Sc2–H26 | 2.023 | 1 | 0.296 | 1.17 | 0.85 |
| Sc2–H28 | 2.066 | 1 | 0.251 | 1.18 | 0.89 |
| Sc1–H30 | 2.090 | 1 | 0.266 | 1.19 | 0.90 |
| Sc1–H30 | 2.100 | 1 | 0.260 | 1.20 | 0.90 |
| Sc1–H15 | 2.112 | 1 | 0.252 | 1.20 | 0.91 |
| Sc1–H27 | 2.116 | 1 | 0.251 | 1.21 | 0.91 |
| Sc1–H27 | 2.125 | 1 | 0.246 | 1.21 | 0.91 |
| Sc2–H10 | 2.209 | 1 | 0.179 | 1.24 | 0.97 |
| Sc2–H16 | 2.213 | 1 | 0.179 | 1.22 | 1.00 |
| Sc2–H9 | 2.219 | 1 | 0.199 | 1.22 | 1.00 |
| Sc1–H24 | 2.290 | 1 | 0.144 | 1.26 | 1.03 |
| Sc1–H12 | 2.296 | 1 | 0.143 | 1.26 | 1.03 |
| Sc2–Si3 | 2.614 | 1 | 0.288 | 1.23 | 1.39 |
| Sc1–Si2 | 2.720 | 1 | 0.243 | 1.25 | 1.47 |
| Sc1–Si2 | 2.721 | 1 | 0.243 | 1.25 | 1.47 |
| Sc1–Si1 | 2.997 | 1 | 0.165 | 1.32 | 1.68 |
| Ti1–Ti2 | 3.639 | 1 | 0.145 | 2.00 | 1.64 |
| Ti1–Ti2 | 3.641 | 1 | 0.145 | 2.00 | 1.64 |

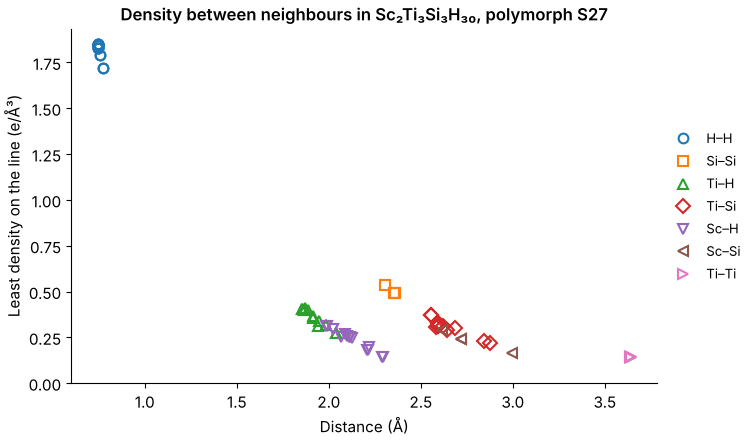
The least electron density on the straight line between each pair of neighbours, against their distance.

This is the density in e/Å³ along the densest contact of each pair of elements, against the share of the way from the first atom to the second.

| Share | H–H, 0.74 Å | Si–Si, 2.31 Å | Ti–H, 1.87 Å | Ti–Si, 2.55 Å | Sc–H, 1.99 Å | Sc–Si, 2.61 Å | Ti–Ti, 3.64 Å |
| --- | --- | --- | --- | --- | --- | --- | --- |
| 0.15 | 2.39 | 11.3 | 15.3 | 9.92 | 12.2 | 7.51 | 4.72 |
| 0.20 | 2.22 | 3 | 9.65 | 5.98 | 7.57 | 4.8 | 1.55 |
| 0.25 | 2.1 | 1.04 | 6.92 | 2.94 | 5.47 | 2.46 | 0.511 |
| 0.30 | 2 | 0.634 | 4.3 | 1.39 | 3.42 | 1.16 | 0.236 |
| 0.35 | 1.93 | 0.561 | 2.47 | 0.722 | 1.96 | 0.572 | 0.168 |
| 0.40 | 1.88 | 0.544 | 1.39 | 0.464 | 1.09 | 0.353 | 0.151 |
| 0.45 | 1.86 | 0.536 | 0.819 | 0.381 | 0.629 | 0.291 | 0.147 |
| 0.50 | 1.85 | 0.534 | 0.542 | 0.371 | 0.409 | 0.296 | 0.146 |
| 0.55 | 1.86 | 0.535 | 0.432 | 0.393 | 0.326 | 0.332 | 0.145 |
| 0.60 | 1.88 | 0.542 | 0.412 | 0.43 | 0.317 | 0.384 | 0.148 |
| 0.65 | 1.93 | 0.557 | 0.447 | 0.476 | 0.356 | 0.442 | 0.164 |
| 0.70 | 2 | 0.63 | 0.528 | 0.532 | 0.434 | 0.504 | 0.232 |
| 0.75 | 2.1 | 1.04 | 0.66 | 0.719 | 0.561 | 0.665 | 0.51 |
| 0.80 | 2.22 | 3 | 0.857 | 1.78 | 0.755 | 1.57 | 1.56 |
| 0.85 | 2.39 | 11.3 | 1.14 | 7.33 | 1.03 | 6.58 | 4.75 |

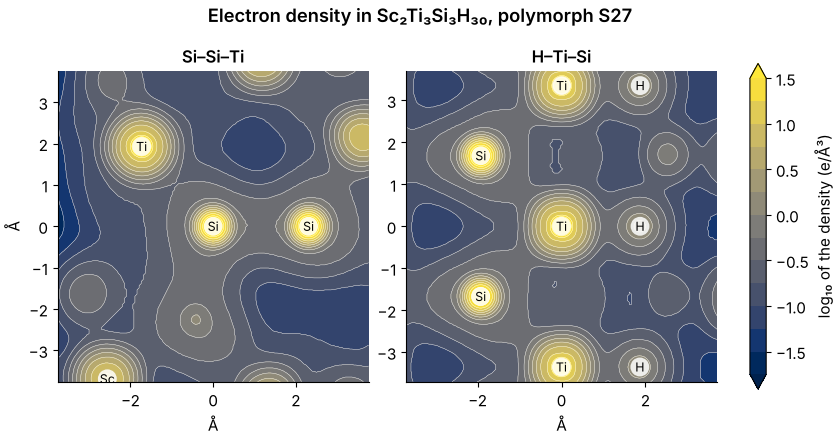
The density of all electrons in planes through Si–Si–Ti and H–Ti–Si, with contours a quarter of a decade apart. Atoms within 0.35 Å of a plane are labelled.

The electron localisation function, ELF, is near 1 where electrons pair, 0.5 in a uniform gas, and near 0 between closed shells. It was found from the smooth valence orbitals on a grid of 20×30×160 points, so it is only qualitative near a nucleus, and means nothing inside the cores. These are its values along the same lines.

| Share | H–H | Si–Si | Ti–H | Ti–Si | Sc–H | Sc–Si | Ti–Ti |
| --- | --- | --- | --- | --- | --- | --- | --- |
| 0.25 | 1.00 | 0.59 | 0.80 | 0.78 | 0.86 | 0.80 | 0.22 |
| 0.30 | 1.00 | 0.73 | 0.78 | 0.58 | 0.84 | 0.59 | 0.09 |
| 0.35 | 1.00 | 0.80 | 0.68 | 0.35 | 0.77 | 0.28 | 0.12 |
| 0.40 | 1.00 | 0.84 | 0.49 | 0.27 | 0.58 | 0.15 | 0.24 |
| 0.45 | 1.00 | 0.85 | 0.28 | 0.35 | 0.32 | 0.20 | 0.35 |
| 0.50 | 1.00 | 0.85 | 0.16 | 0.55 | 0.15 | 0.41 | 0.38 |
| 0.55 | 1.00 | 0.84 | 0.16 | 0.72 | 0.12 | 0.65 | 0.35 |
| 0.60 | 1.00 | 0.82 | 0.29 | 0.79 | 0.23 | 0.77 | 0.25 |
| 0.65 | 1.00 | 0.77 | 0.56 | 0.80 | 0.53 | 0.79 | 0.12 |
| 0.70 | 1.00 | 0.69 | 0.83 | 0.76 | 0.84 | 0.76 | 0.09 |
| 0.75 | 1.00 | 0.54 | 0.96 | 0.66 | 0.97 | 0.68 | 0.23 |

| Pair | Mean ELF where the density is least |
| --- | --- |
| H–H | 1.00 |
| Si–Si | 0.83 |
| Ti–H | 0.21 |
| Ti–Si | 0.34 |
| Sc–H | 0.12 |
| Sc–Si | 0.20 |
| Ti–Ti | 0.35 |

Only the outer shell of Si counts in this ELF, which raises it beside that element even where a bond is ionic. A high value there doesn't show covalent bonding.

Its maxima above 0.6 that lie over 0.45 Å from every nucleus mark bonding pairs, lone pairs, or the closed outer shell of an anion or a cation. One this close to a heavy atom can lie inside its core. In a void with almost no density the function is unreliable. Those over 0.5 Å beyond the nearest atom's covalent radius aren't listed. This is the highest beside each site.

| Nearest site | ELF | Fractional position | Distance (Å) | Next nearest | Its distance (Å) |
| --- | --- | --- | --- | --- | --- |
| H19 | 1.00 | 0.700 0.933 0.925 | 0.51 | H6 | 0.53 |
| H6 | 1.00 | 0.700 0.900 0.938 | 0.58 | H19 | 0.64 |
| H4 | 1.00 | 0.700 0.533 0.875 | 0.62 | H21 | 0.65 |
| H21 | 1.00 | 0.700 0.533 0.869 | 0.52 | H4 | 0.56 |
| H3 | 1.00 | 0.700 0.533 0.744 | 0.68 | H23 | 0.87 |
| H2 | 1.00 | 0.750 0.500 0.619 | 0.46 | H7 | 0.74 |
| H17 | 1.00 | 0.500 0.933 0.694 | 0.55 | H22 | 0.82 |
| H22 | 1.00 | 0.500 0.100 0.681 | 0.61 | H17 | 0.80 |
| H29 | 1.00 | 0.450 0.467 0.975 | 0.46 | H20 | 0.85 |
| H7 | 1.00 | 0.900 0.567 0.638 | 0.53 | H2 | 0.66 |

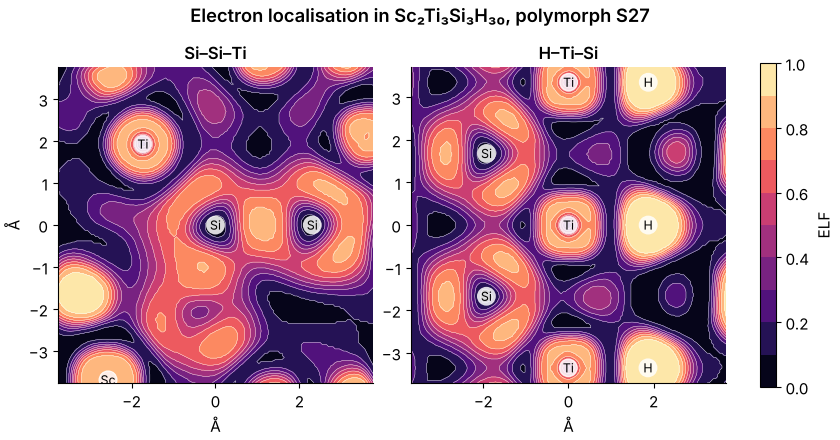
The electron localisation function of the valence electrons in planes through Si–Si–Ti and H–Ti–Si. Atoms within 0.35 Å of a plane are labelled, and values inside their cores mean nothing. Any specks or ragged edges where the density is low are numerical noise.

VASP averages an electron's electrostatic energy in the smooth density over a small sphere round each nucleus. Between atoms of one element, a lower energy tends to bind the core electrons more tightly. It isn't a core level, which also feels exchange and correlation, and the true shape of the atom's own shells inside its sphere. So calculated core levels can split by more or less. These are VASP's values in eV, with the atoms in order of atomic number.

```
 average (electrostatic) potential at core
       1 -36.2276       2 -36.5311       3 -36.5203       4 -36.5908       5 -36.1927
       6 -36.6144       7 -36.5344       8 -36.5707       9 -34.3762      10 -37.2892
      11 -34.8193      12 -37.4149      13 -34.4952      14 -36.1940      15 -34.7316
      16 -37.2857      17 -36.5574      18 -36.5728      19 -36.6102      20 -36.5802
      21 -36.5915      22 -36.5547      23 -36.5231      24 -37.4236      25 -36.2230
      26 -34.3693      27 -34.1281      28 -35.0983      29 -36.5774      30 -34.1724
      31 -90.2808      32 -89.9661      33 -89.5926      34-106.3783      35-106.0546
      36-107.1927      37-107.3126      38-107.3650
```

| Site | Energy at the core (eV) | Below the element's mean (eV) | Madelung potential of the Bader charges (V) | Of the nominal charges (V) |
| --- | --- | --- | --- | --- |
| Sc1 | -106.378 | +0.16 | -12.38 | +260.32 |
| Sc2 | -106.055 | -0.16 | -14.77 | +197.55 |
| Ti1 | -107.193 | -0.10 | -11.10 | +346.04 |
| Ti2 | -107.313 | +0.02 | -14.02 | +451.93 |
| Ti3 | -107.365 | +0.07 | -14.54 | +296.11 |
| Si1 | -90.281 | +0.33 | +4.47 | +461.21 |
| Si2 | -89.966 | +0.02 | +10.13 | +442.05 |
| Si3 | -89.593 | -0.35 | +7.19 | +414.39 |
| H1 | -36.228 | +0.15 | -1.11 | -132.06 |
| H2 | -36.531 | +0.45 | -1.31 | -244.30 |
| H3 | -36.520 | +0.44 | -1.10 | -363.90 |
| H4 | -36.591 | +0.51 | -0.77 | -350.73 |
| H5 | -36.193 | +0.11 | -1.20 | -34.42 |
| H6 | -36.614 | +0.54 | -1.01 | -275.86 |
| H7 | -36.534 | +0.46 | -1.56 | -225.12 |
| H8 | -36.571 | +0.49 | -1.21 | -372.83 |
| H9 | -34.376 | -1.70 | +7.40 | +242.47 |
| H10 | -37.289 | +1.21 | +0.03 | -11.51 |
| H11 | -34.819 | -1.26 | +9.22 | +475.76 |
| H12 | -37.415 | +1.34 | +1.04 | +21.51 |
| H13 | -34.495 | -1.58 | +10.27 | +215.56 |
| H14 | -36.194 | +0.11 | -0.06 | -105.20 |
| H15 | -34.732 | -1.35 | +11.61 | +321.63 |
| H16 | -37.286 | +1.21 | 0.00 | -12.05 |
| H17 | -36.557 | +0.48 | -1.48 | -302.88 |
| H18 | -36.573 | +0.49 | -0.97 | -371.22 |
| H19 | -36.610 | +0.53 | -0.66 | -294.11 |
| H20 | -36.580 | +0.50 | -0.59 | -213.25 |
| H21 | -36.592 | +0.51 | -1.21 | -357.12 |
| H22 | -36.555 | +0.48 | -1.23 | -315.99 |
| H23 | -36.523 | +0.44 | -1.35 | -354.53 |
| H24 | -37.424 | +1.34 | +1.02 | +22.14 |
| H25 | -36.223 | +0.14 | -2.02 | -67.07 |
| H26 | -34.369 | -1.71 | +10.32 | +215.08 |
| H27 | -34.128 | -1.95 | +11.14 | +244.35 |
| H28 | -35.098 | -0.98 | +9.34 | +394.11 |
| H29 | -36.577 | +0.50 | -0.77 | -228.59 |
| H30 | -34.172 | -1.91 | +10.15 | +235.13 |

The Madelung potentials are Ewald sums over point charges at the other nuclei. A higher one binds electrons more tightly, but it leaves out the atom's own charge and the shapes of its neighbours, so it need not follow small shifts. Their energy, E = ½ Σ qV, is -2.20 eV per atom with the Bader charges and 174.55 with the nominal ones.

## Optical properties of Sc2Ti3Si3H30 in polymorph S27

It is one ordered structure, in space group P1.

#### Set-up

The cell has 38 atoms, and these vectors in Å, which fix the axes x, y and z and all fractional coordinates: a₁ = (3.3556, 0.0000, 0.0023); a₂ = (0.0022, 4.8737, 0.0102); a₃ = (0.7535, 0.4499, 26.2989). The ground state is that of r²SCAN+rVV10 in VASP, at 600 eV on a 10×7×2 mesh, with 100 valence electrons.

```
       N       E                     dE             d eps       ncg     rms          rms(c)
DAV:   1    -0.210387701325E+03   -0.21039E+03   -0.17816E+01 21544   0.214E+01    0.865E+00
DAV:   2    -0.239927395297E+03   -0.29540E+02   -0.15401E+02 22784   0.620E+01    0.343E+01
DAV:   3    -0.209632143544E+03    0.30295E+02   -0.15563E+02 21230   0.566E+01    0.156E+01
DAV:   4    -0.207376373951E+03    0.22558E+01   -0.18508E+01 21368   0.242E+01    0.435E+00
DAV:   5    -0.207340290294E+03    0.36084E-01   -0.15536E+00 21488   0.689E+00    0.305E+00
DAV:   6    -0.207165603931E+03    0.17469E+00   -0.57223E-01 22328   0.445E+00    0.189E+00
DAV:   7    -0.207130319025E+03    0.35285E-01   -0.25525E-01 22576   0.325E+00    0.100E+00
DAV:   8    -0.207131826070E+03   -0.15070E-02   -0.44449E-02 21760   0.127E+00    0.691E-01
DAV:   9    -0.207131539766E+03    0.28630E-03   -0.25410E-02 22416   0.143E+00    0.411E-01
DAV:  10    -0.207128673523E+03    0.28662E-02   -0.13902E-02 21872   0.864E-01    0.140E-01
DAV:  11    -0.207128568768E+03    0.10476E-03   -0.17919E-03 22096   0.279E-01    0.856E-02
DAV:  12    -0.207128428832E+03    0.13994E-03   -0.53424E-04 21576   0.168E-01    0.243E-02
DAV:  13    -0.207128424561E+03    0.42710E-05   -0.17678E-04 18704   0.700E-02    0.184E-02
DAV:  14    -0.207128403184E+03    0.21377E-04   -0.10051E-05 13464   0.485E-02    0.117E-02
DAV:  15    -0.207128385477E+03    0.17707E-04   -0.26108E-05 15184   0.464E-02    0.495E-03
DAV:  16    -0.207128384035E+03    0.14417E-05   -0.27595E-05 14616   0.291E-02
   1 F= -.20712838E+03 E0= -.20711403E+03  d E =-.287089E-01
```

Its density was then held while many empty bands were found on other meshes. ε₂ is the sum of the squared dipoles of all the vertical transitions at each energy, broadened by Gaussians of 0.2 eV, and ε₁ follows from it by the Kramers–Kronig relation. This treats electrons and holes as independent, so it has no excitons, no local fields and no transitions that need a phonon. These are the optical run's main settings.

```
ENCUT = 600
NBANDS = 182
ISMEAR = 0
SIGMA = 0.2
METAGGA = R2SCAN
LUSE_VDW = True
BPARAM = 11.95
CPARAM = 0.0093
ICHARG = 11
LOPTICS = True
OMEGAMAX = 120
NEDOS = 12001
CSHIFT = 0.01
```

#### Convergence

Bands cross the Fermi level, so there is no gap, and the free electrons screen light with a plasma energy ωp, which their velocities at the Fermi level set. The run has no spin. Magnetic order or a larger cell, which it doesn't allow, could open a gap. A run is complete up to its top band's lowest level, measured from the Fermi level, and VASP rounds the number of bands up to suit its processors.

On the 15×10×2 mesh VASP gives this tensor of ωp², in eV²:

```
 plasma frequency squared (from intraband transitions)
       3.437      -0.009       0.002
      -0.009       0.676       0.001
       0.002       0.001       0.000
```

On the 15×11×2 mesh VASP gives this tensor of ωp², in eV²:

```
 plasma frequency squared (from intraband transitions)
       3.410      -0.008       0.002
      -0.008       0.750       0.002
       0.002       0.002       0.000
```

On the 16×11×2 mesh VASP gives this tensor of ωp², in eV²:

```
 plasma frequency squared (from intraband transitions)
       3.435      -0.010       0.002
      -0.010       0.759       0.002
       0.002       0.002       0.000
```

| Mesh | Distinct points | Bands | Complete to (eV) | ωp² along x (eV²) | Along y | Along z |
| --- | --- | --- | --- | --- | --- | --- |
| 15×10×2 | 152 | 192 | 21.97 | 3.44 | 0.68 | 0.00 |
| 15×11×2 | 166 | 192 | 22.03 | 3.41 | 0.75 | 0.00 |
| 16×11×2 | 178 | 192 | 21.93 | 3.44 | 0.76 | 0.00 |

A metal's sums are rough, so the meshes are averaged. The free electrons add −ωp² / (ω (ω + iγ)) to the tensor, with an assumed damping γ of 0.1 eV. VASP's mean ωp² is 1.385 eV², whose root is 1.18 eV. That is rough, and its filling is smeared by 0.2 eV. The calculation of the carriers, which interpolates the bands to a far denser mesh, gave principal plasma energies of under 0.01, 0.718 and 1.937 eV. Those are used from here on, along their own axes: under 0.01 eV along (0.00, 0.00, 1.00), 0.718 eV along (0.00, 1.00, 0.00) and 1.937 eV along (1.00, 0.00, 0.00).

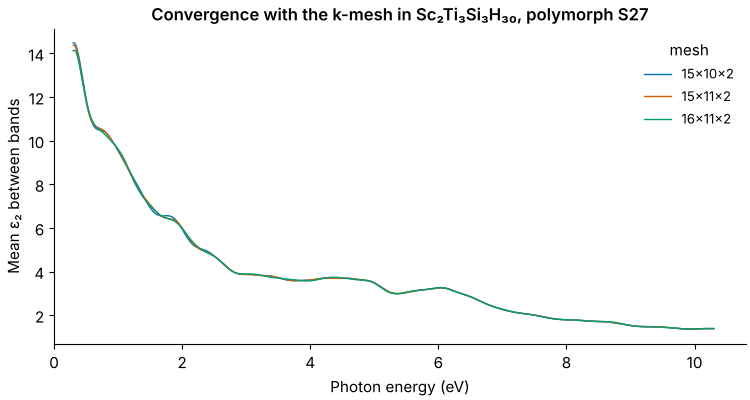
The mean ε₂ of transitions between bands on each k-mesh, as calculated, with no shift and no further smoothing.

#### The spectrum

 These are rows of VASP's imaginary part, every 0.1 eV and then every 0.5, on the 16×11×2 mesh, which has only the transitions between bands.

```
  frequency dependent IMAGINARY DIELECTRIC FUNCTION (independent particle, no local field effects) density-density
     E(ev)      X         Y         Z
    0.100000   12.746511    6.203272    1.897469
    0.200000   21.162269   11.042350    4.107308
    0.300000   23.054444   13.122002    6.209041
    0.400000   20.125342   12.663404    7.463227
    0.500000   16.048087   11.725707    7.836351
    0.600000   13.198584   11.534192    7.961026
    0.700000   11.837032   11.520673    8.216809
    0.800000   11.163282   11.232456    8.405163
    0.900000   10.421125   11.146182    8.317258
    1.000000    9.309694   11.444860    8.096084
    1.100000    7.961481   11.547450    7.866747
    1.200000    6.732961   11.148916    7.559617
    1.300000    5.814889   10.529223    7.210983
    1.400000    5.135983   10.008163    6.965434
    1.500000    4.667154    9.601983    6.790671
    1.600000    4.524843    9.045926    6.619458
    1.700000    4.754695    8.267770    6.531708
    1.800000    5.138161    7.571054    6.510105
    1.900000    5.262822    7.179095    6.367903
    2.000000    4.956780    6.945207    6.028017
    2.100000    4.489426    6.685104    5.594903
    2.200000    4.151512    6.439874    5.169888
    2.300000    3.987943    6.244323    4.825591
    2.400000    3.956260    5.979159    4.623999
    2.500000    3.988310    5.560937    4.529940
    2.600000    3.934655    5.053031    4.425597
    2.700000    3.731346    4.611847    4.247783
    2.800000    3.525005    4.369673    4.042807
    2.900000    3.448285    4.320604    3.903500
    3.000000    3.449627    4.345376    3.874866
    3.100000    3.434354    4.316277    3.912696
    3.200000    3.394818    4.199364    3.939159
    3.300000    3.374278    4.062368    3.910638
    3.400000    3.395419    3.946324    3.856679
    3.500000    3.415278    3.822813    3.851452
    3.600000    3.388426    3.708626    3.900838
    3.700000    3.352604    3.660850    3.905531
    3.800000    3.369182    3.672435    3.783086
    3.900000    3.420847    3.706431    3.596978
    4.000000    3.441022    3.780559    3.495349
    4.100000    3.437112    3.889587    3.527668
    4.200000    3.483234    3.936358    3.634494
    4.300000    3.591935    3.856647    3.742722
    4.400000    3.726612    3.695970    3.783851
    4.500000    3.832587    3.552069    3.752034
    4.600000    3.806648    3.485741    3.724807
    4.700000    3.633375    3.482516    3.775715
    4.800000    3.456344    3.492344    3.894082
    4.900000    3.355568    3.457098    3.958023
    5.000000    3.259596    3.339159    3.836369
    5.100000    3.124656    3.160003    3.553316
    5.200000    2.999515    2.986157    3.277351
    5.300000    2.941283    2.890310    3.141499
    5.400000    2.963429    2.906607    3.124648
    5.500000    3.042885    3.003419    3.119974
    5.600000    3.125814    3.122773    3.077413
    5.700000    3.146274    3.242272    3.033406
    5.800000    3.116383    3.364603    3.033329
    5.900000    3.132110    3.479280    3.049345
    6.000000    3.218227    3.560900    3.009108
    6.100000    3.264983    3.558954    2.902073
    6.200000    3.197821    3.439405    2.804179
    6.300000    3.088219    3.242191    2.790122
    6.400000    3.001946    3.017814    2.834991
    6.500000    2.908710    2.781976    2.851214
    6.600000    2.799390    2.555492    2.782429
    6.700000    2.720854    2.373949    2.622183
    6.800000    2.687186    2.261157    2.409908
    6.900000    2.650396    2.206791    2.212348
    7.000000    2.569052    2.173817    2.074999
    7.100000    2.470701    2.128467    1.987464
    7.200000    2.424123    2.062458    1.909160
    7.300000    2.453299    1.986709    1.822657
    7.400000    2.503317    1.901216    1.746670
    7.500000    2.489375    1.806495    1.709611
    7.600000    2.369643    1.731128    1.713688
    7.700000    2.192096    1.695321    1.735784
    7.800000    2.042370    1.679795    1.760971
    7.900000    1.960342    1.662685    1.784076
    8.000000    1.940520    1.648904    1.788901
    8.100000    1.957620    1.644478    1.756534
    8.200000    1.979623    1.632338    1.693054
    8.300000    1.986292    1.601469    1.630630
    8.400000    1.977835    1.569805    1.600547
    8.500000    1.966611    1.550928    1.612057
    8.600000    1.954905    1.533503    1.642826
    8.700000    1.920419    1.504252    1.655382
    8.800000    1.841091    1.459282    1.639023
    8.900000    1.735300    1.400494    1.613056
    9.000000    1.637658    1.347407    1.593202
    9.100000    1.549259    1.328905    1.584997
    9.200000    1.461376    1.345183    1.596126
    9.300000    1.394732    1.361521    1.626781
    9.400000    1.373343    1.349914    1.650160
    9.500000    1.386414    1.317818    1.633888
    9.600000    1.406218    1.280894    1.585761
    9.700000    1.418487    1.237225    1.540871
    9.800000    1.419465    1.187545    1.512074
    9.900000    1.415702    1.155775    1.493575
   10.000000    1.422019    1.167049    1.488663
   10.100000    1.436203    1.207112    1.498988
   10.200000    1.440046    1.234652    1.507084
   10.300000    1.430795    1.238577    1.494957
   10.500000    1.491417    1.324515    1.496806
   11.000000    2.271691    2.710308    2.490512
   11.500000    2.420845    2.549570    2.347610
   12.000000    1.984121    1.667821    1.909077
   12.500000    1.773565    1.300115    1.457036
   13.000000    1.249269    1.040375    1.168552
   13.500000    1.000583    0.957971    1.079042
   14.000000    0.907842    0.905417    0.943046
   14.500000    0.811853    0.792326    0.809934
   15.000000    0.729194    0.752851    0.772991
   15.500000    0.653994    0.675867    0.673046
   16.000000    0.579586    0.598797    0.598686
   16.500000    0.534600    0.529235    0.554541
   17.000000    0.490163    0.480007    0.495618
   17.500000    0.437706    0.453672    0.448194
   18.000000    0.384700    0.437841    0.402812
   18.500000    0.331594    0.369017    0.365349
   19.000000    0.299706    0.325084    0.324844
   19.500000    0.268914    0.305213    0.309709
   20.000000    0.266247    0.291699    0.288421
   20.500000    0.243337    0.267887    0.273230
   21.000000    0.218620    0.250021    0.241756
   21.500000    0.212241    0.223064    0.221232
```

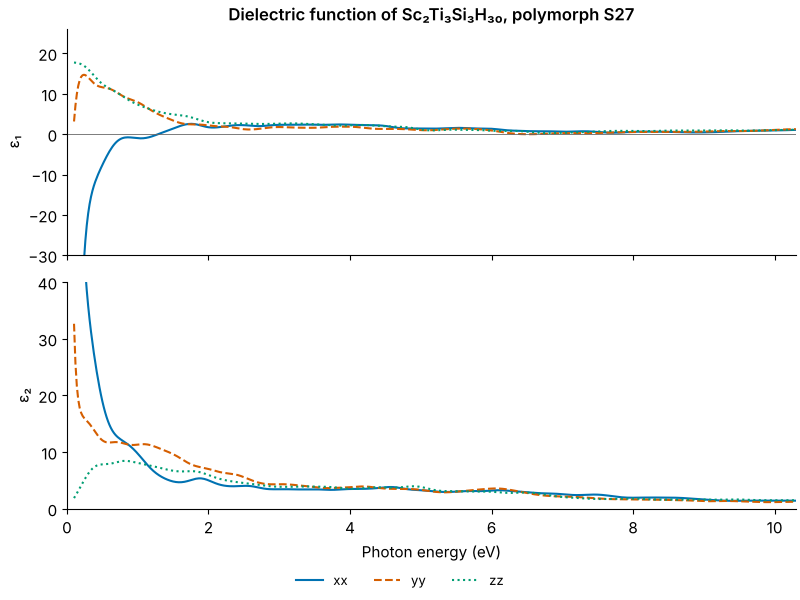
The real (top) and imaginary (bottom) diagonal parts of the dielectric tensor from independent transitions in r²SCAN+rVV10, with the free electrons' term. It is drawn from 0.1 eV, with the scales cut.

The table gives the tensor that results, in the axes above, each value as a mean over 0.02 eV. The complex index is n + ik = √ε, the absorption coefficient is α = 4πk/λ, and the reflectance face on is |(√ε − 1)/(√ε + 1)|². In the table n, k and α are those of the mean of the tensor's diagonal, and R is the mean over its three principal polarisations.

| Energy (eV) | ε₁ xx | ε₁ yy | ε₁ zz | ε₂ xx | ε₂ yy | ε₂ zz | n | k | α (1/µm) | R (%) |
| --- | --- | --- | --- | --- | --- | --- | --- | --- | --- | --- |
| 0.2 | -46.65 | 14.16 | 17.32 | 58.90 | 16.95 | 4.06 | 3.321 | 4.010 | 8.13 | 55.5 |
| 0.3 | -19.63 | 14.05 | 16.06 | 35.77 | 15.25 | 6.18 | 3.382 | 2.819 | 8.57 | 51.9 |
| 0.4 | -11.77 | 12.32 | 14.15 | 25.81 | 13.56 | 7.48 | 3.261 | 2.394 | 9.71 | 48.9 |
| 0.5 | -7.65 | 11.60 | 12.43 | 18.99 | 12.08 | 7.83 | 3.124 | 2.075 | 10.52 | 46.1 |
| 0.6 | -4.29 | 11.24 | 11.31 | 14.83 | 11.69 | 7.92 | 3.089 | 1.858 | 11.30 | 43.5 |
| 0.7 | -1.94 | 10.37 | 10.37 | 12.85 | 11.77 | 8.21 | 3.072 | 1.781 | 12.63 | 41.4 |
| 0.8 | -0.92 | 9.32 | 9.25 | 11.90 | 11.54 | 8.45 | 3.003 | 1.770 | 14.35 | 40.0 |
| 0.9 | -0.83 | 8.60 | 8.16 | 10.98 | 11.27 | 8.35 | 2.899 | 1.759 | 16.05 | 39.1 |
| 1.0 | -1.01 | 7.91 | 7.31 | 9.73 | 11.32 | 8.09 | 2.788 | 1.742 | 17.66 | 38.4 |
| 1.1 | -0.98 | 6.91 | 6.62 | 8.27 | 11.39 | 7.84 | 2.670 | 1.716 | 19.14 | 37.4 |
| 1.2 | -0.57 | 5.80 | 6.02 | 6.92 | 11.15 | 7.57 | 2.557 | 1.670 | 20.32 | 35.8 |
| 1.3 | 0.07 | 4.86 | 5.52 | 5.92 | 10.69 | 7.26 | 2.466 | 1.612 | 21.25 | 33.8 |
| 1.4 | 0.73 | 4.08 | 5.14 | 5.24 | 10.18 | 6.95 | 2.396 | 1.556 | 22.08 | 31.8 |
| 1.5 | 1.39 | 3.37 | 4.88 | 4.81 | 9.63 | 6.70 | 2.341 | 1.506 | 22.89 | 30.2 |
| 1.6 | 2.02 | 2.77 | 4.68 | 4.67 | 8.93 | 6.58 | 2.301 | 1.462 | 23.71 | 29.2 |
| 1.7 | 2.47 | 2.46 | 4.40 | 4.86 | 8.17 | 6.61 | 2.276 | 1.439 | 24.79 | 28.8 |
| 1.8 | 2.50 | 2.41 | 3.92 | 5.23 | 7.61 | 6.61 | 2.243 | 1.445 | 26.37 | 28.8 |
| 1.9 | 2.10 | 2.34 | 3.36 | 5.35 | 7.30 | 6.38 | 2.174 | 1.459 | 28.09 | 28.7 |
| 2.0 | 1.70 | 2.13 | 2.95 | 5.01 | 7.02 | 5.95 | 2.082 | 1.440 | 29.18 | 28.0 |
| 2.1 | 1.64 | 1.96 | 2.75 | 4.50 | 6.66 | 5.50 | 2.008 | 1.383 | 29.43 | 26.6 |
| 2.2 | 1.83 | 1.89 | 2.69 | 4.13 | 6.37 | 5.14 | 1.972 | 1.322 | 29.48 | 25.3 |
| 2.3 | 2.07 | 1.76 | 2.67 | 3.98 | 6.21 | 4.89 | 1.954 | 1.286 | 29.97 | 24.5 |
| 2.4 | 2.22 | 1.47 | 2.64 | 3.98 | 5.99 | 4.70 | 1.929 | 1.267 | 30.83 | 24.2 |
| 2.5 | 2.21 | 1.21 | 2.60 | 4.04 | 5.57 | 4.54 | 1.889 | 1.248 | 31.63 | 23.8 |
| 2.6 | 2.07 | 1.15 | 2.56 | 3.99 | 5.07 | 4.38 | 1.844 | 1.215 | 32.01 | 23.1 |
| 2.7 | 1.97 | 1.27 | 2.52 | 3.77 | 4.64 | 4.22 | 1.810 | 1.163 | 31.83 | 21.9 |
| 2.8 | 2.06 | 1.50 | 2.52 | 3.53 | 4.38 | 4.06 | 1.803 | 1.107 | 31.43 | 20.7 |
| 2.9 | 2.22 | 1.69 | 2.56 | 3.44 | 4.31 | 3.93 | 1.817 | 1.071 | 31.48 | 20.1 |
| 3.0 | 2.30 | 1.76 | 2.62 | 3.45 | 4.32 | 3.87 | 1.830 | 1.060 | 32.24 | 20.0 |
| 3.1 | 2.31 | 1.70 | 2.66 | 3.45 | 4.31 | 3.86 | 1.829 | 1.059 | 33.26 | 19.9 |
| 3.2 | 2.33 | 1.63 | 2.66 | 3.41 | 4.21 | 3.88 | 1.821 | 1.054 | 34.17 | 19.8 |
| 3.3 | 2.36 | 1.59 | 2.61 | 3.41 | 4.09 | 3.92 | 1.813 | 1.050 | 35.10 | 19.7 |
| 3.4 | 2.36 | 1.56 | 2.52 | 3.43 | 3.96 | 3.93 | 1.801 | 1.047 | 36.07 | 19.6 |
| 3.5 | 2.33 | 1.57 | 2.44 | 3.43 | 3.81 | 3.91 | 1.787 | 1.039 | 36.86 | 19.3 |
| 3.6 | 2.30 | 1.66 | 2.35 | 3.38 | 3.68 | 3.89 | 1.777 | 1.027 | 37.49 | 19.0 |
| 3.7 | 2.32 | 1.77 | 2.24 | 3.33 | 3.64 | 3.85 | 1.773 | 1.018 | 38.16 | 18.8 |
| 3.8 | 2.38 | 1.84 | 2.13 | 3.35 | 3.68 | 3.75 | 1.773 | 1.013 | 39.02 | 18.7 |
| 3.9 | 2.39 | 1.85 | 2.11 | 3.43 | 3.73 | 3.61 | 1.772 | 1.013 | 40.03 | 18.7 |
| 4.0 | 2.33 | 1.83 | 2.17 | 3.48 | 3.80 | 3.52 | 1.773 | 1.016 | 41.18 | 18.7 |
| 4.1 | 2.27 | 1.75 | 2.25 | 3.50 | 3.90 | 3.54 | 1.773 | 1.027 | 42.68 | 19.0 |
| 4.2 | 2.24 | 1.56 | 2.27 | 3.51 | 3.93 | 3.64 | 1.766 | 1.046 | 44.52 | 19.3 |
| 4.3 | 2.22 | 1.37 | 2.19 | 3.56 | 3.83 | 3.74 | 1.748 | 1.062 | 46.28 | 19.6 |
| 4.4 | 2.17 | 1.29 | 2.05 | 3.66 | 3.68 | 3.78 | 1.728 | 1.072 | 47.82 | 19.7 |
| 4.5 | 2.02 | 1.29 | 1.93 | 3.79 | 3.56 | 3.75 | 1.709 | 1.082 | 49.37 | 19.8 |
| 4.6 | 1.75 | 1.30 | 1.88 | 3.83 | 3.51 | 3.72 | 1.685 | 1.093 | 50.98 | 19.9 |
| 4.7 | 1.50 | 1.27 | 1.85 | 3.68 | 3.50 | 3.77 | 1.659 | 1.100 | 52.40 | 19.9 |
| 4.8 | 1.41 | 1.21 | 1.73 | 3.47 | 3.49 | 3.89 | 1.635 | 1.106 | 53.82 | 20.0 |
| 4.9 | 1.41 | 1.10 | 1.46 | 3.34 | 3.45 | 3.96 | 1.603 | 1.117 | 55.48 | 20.1 |
| 5.0 | 1.39 | 0.99 | 1.14 | 3.26 | 3.33 | 3.85 | 1.556 | 1.118 | 56.66 | 20.0 |
| 5.1 | 1.35 | 0.95 | 0.94 | 3.16 | 3.15 | 3.57 | 1.507 | 1.092 | 56.47 | 19.4 |
| 5.2 | 1.36 | 1.01 | 0.94 | 3.04 | 2.99 | 3.29 | 1.483 | 1.047 | 55.19 | 18.4 |
| 5.3 | 1.43 | 1.14 | 1.04 | 2.97 | 2.90 | 3.13 | 1.489 | 1.008 | 54.14 | 17.4 |
| 5.4 | 1.51 | 1.27 | 1.11 | 2.96 | 2.92 | 3.11 | 1.510 | 0.992 | 54.29 | 17.1 |
| 5.5 | 1.55 | 1.35 | 1.10 | 3.02 | 3.00 | 3.11 | 1.526 | 0.997 | 55.56 | 17.3 |
| 5.6 | 1.53 | 1.37 | 1.06 | 3.09 | 3.12 | 3.08 | 1.531 | 1.012 | 57.42 | 17.6 |
| 5.7 | 1.45 | 1.33 | 1.04 | 3.13 | 3.25 | 3.05 | 1.527 | 1.028 | 59.40 | 18.0 |
| 5.8 | 1.39 | 1.24 | 1.02 | 3.11 | 3.36 | 3.04 | 1.519 | 1.044 | 61.37 | 18.3 |
| 5.9 | 1.38 | 1.10 | 0.95 | 3.13 | 3.47 | 3.04 | 1.509 | 1.064 | 63.64 | 18.8 |
| 6.0 | 1.33 | 0.90 | 0.85 | 3.21 | 3.56 | 3.00 | 1.490 | 1.093 | 66.44 | 19.4 |
| 6.1 | 1.17 | 0.63 | 0.78 | 3.27 | 3.57 | 2.90 | 1.451 | 1.118 | 69.11 | 20.1 |
| 6.2 | 0.98 | 0.35 | 0.78 | 3.21 | 3.45 | 2.81 | 1.403 | 1.125 | 70.70 | 20.3 |
| 6.3 | 0.87 | 0.14 | 0.80 | 3.10 | 3.25 | 2.80 | 1.362 | 1.118 | 71.42 | 20.4 |
| 6.4 | 0.81 | 0.02 | 0.75 | 3.00 | 3.01 | 2.84 | 1.328 | 1.112 | 72.11 | 20.4 |
| 6.5 | 0.75 | -0.03 | 0.61 | 2.92 | 2.77 | 2.86 | 1.290 | 1.104 | 72.74 | 20.5 |
| 6.6 | 0.71 | -0.01 | 0.44 | 2.82 | 2.56 | 2.78 | 1.250 | 1.087 | 72.74 | 20.2 |
| 6.7 | 0.71 | 0.05 | 0.30 | 2.73 | 2.39 | 2.62 | 1.215 | 1.061 | 72.04 | 19.7 |
| 6.8 | 0.70 | 0.13 | 0.24 | 2.69 | 2.27 | 2.41 | 1.191 | 1.031 | 71.05 | 19.0 |
| 6.9 | 0.66 | 0.20 | 0.27 | 2.65 | 2.20 | 2.21 | 1.174 | 1.003 | 70.12 | 18.3 |
| 7.0 | 0.61 | 0.24 | 0.33 | 2.57 | 2.16 | 2.07 | 1.161 | 0.976 | 69.28 | 17.5 |
| 7.1 | 0.61 | 0.25 | 0.40 | 2.46 | 2.13 | 1.98 | 1.151 | 0.951 | 68.45 | 16.9 |
| 7.2 | 0.67 | 0.24 | 0.45 | 2.41 | 2.07 | 1.90 | 1.146 | 0.928 | 67.73 | 16.3 |
| 7.3 | 0.71 | 0.23 | 0.50 | 2.44 | 1.99 | 1.82 | 1.144 | 0.911 | 67.40 | 15.8 |
| 7.4 | 0.66 | 0.24 | 0.57 | 2.49 | 1.90 | 1.75 | 1.140 | 0.899 | 67.42 | 15.5 |
| 7.5 | 0.54 | 0.27 | 0.66 | 2.49 | 1.81 | 1.71 | 1.130 | 0.887 | 67.39 | 15.1 |
| 7.6 | 0.41 | 0.33 | 0.74 | 2.39 | 1.73 | 1.71 | 1.119 | 0.870 | 66.98 | 14.7 |
| 7.7 | 0.36 | 0.40 | 0.79 | 2.23 | 1.69 | 1.74 | 1.112 | 0.848 | 66.21 | 14.2 |
| 7.8 | 0.39 | 0.45 | 0.81 | 2.07 | 1.68 | 1.76 | 1.110 | 0.827 | 65.35 | 13.6 |
| 7.9 | 0.48 | 0.48 | 0.81 | 1.97 | 1.66 | 1.78 | 1.115 | 0.809 | 64.77 | 13.1 |
| 8.0 | 0.57 | 0.51 | 0.78 | 1.94 | 1.65 | 1.78 | 1.121 | 0.798 | 64.73 | 12.8 |
| 8.1 | 0.61 | 0.54 | 0.75 | 1.96 | 1.64 | 1.75 | 1.124 | 0.793 | 65.10 | 12.6 |
| 8.2 | 0.62 | 0.55 | 0.74 | 1.98 | 1.63 | 1.69 | 1.121 | 0.788 | 65.46 | 12.4 |
| 8.3 | 0.61 | 0.55 | 0.78 | 1.98 | 1.61 | 1.64 | 1.118 | 0.779 | 65.53 | 12.2 |
| 8.4 | 0.59 | 0.55 | 0.83 | 1.97 | 1.58 | 1.61 | 1.118 | 0.770 | 65.57 | 12.0 |
| 8.5 | 0.56 | 0.56 | 0.87 | 1.96 | 1.56 | 1.62 | 1.118 | 0.766 | 65.97 | 11.9 |
| 8.6 | 0.51 | 0.56 | 0.89 | 1.94 | 1.53 | 1.63 | 1.114 | 0.765 | 66.64 | 11.9 |
| 8.7 | 0.46 | 0.56 | 0.89 | 1.89 | 1.50 | 1.64 | 1.103 | 0.761 | 67.08 | 11.9 |
| 8.8 | 0.42 | 0.57 | 0.88 | 1.81 | 1.46 | 1.63 | 1.089 | 0.750 | 66.87 | 11.7 |
| 8.9 | 0.42 | 0.59 | 0.89 | 1.72 | 1.40 | 1.62 | 1.079 | 0.731 | 65.98 | 11.3 |
| 9.0 | 0.43 | 0.64 | 0.89 | 1.63 | 1.34 | 1.60 | 1.076 | 0.709 | 64.69 | 10.7 |
| 9.1 | 0.47 | 0.71 | 0.91 | 1.55 | 1.33 | 1.59 | 1.082 | 0.689 | 63.52 | 10.2 |
| 9.2 | 0.52 | 0.75 | 0.94 | 1.48 | 1.35 | 1.60 | 1.092 | 0.675 | 62.92 | 9.8 |
| 9.3 | 0.59 | 0.76 | 0.95 | 1.42 | 1.37 | 1.62 | 1.101 | 0.667 | 62.86 | 9.5 |
| 9.4 | 0.68 | 0.75 | 0.93 | 1.39 | 1.36 | 1.65 | 1.106 | 0.662 | 63.10 | 9.3 |
| 9.5 | 0.75 | 0.75 | 0.89 | 1.40 | 1.32 | 1.63 | 1.107 | 0.656 | 63.15 | 9.1 |
| 9.6 | 0.79 | 0.77 | 0.87 | 1.42 | 1.27 | 1.59 | 1.107 | 0.644 | 62.71 | 8.8 |
| 9.7 | 0.82 | 0.81 | 0.88 | 1.43 | 1.23 | 1.54 | 1.111 | 0.630 | 61.90 | 8.4 |
| 9.8 | 0.85 | 0.87 | 0.92 | 1.43 | 1.19 | 1.51 | 1.121 | 0.614 | 60.97 | 8.0 |
| 9.9 | 0.88 | 0.96 | 0.96 | 1.43 | 1.16 | 1.49 | 1.136 | 0.599 | 60.13 | 7.7 |
| 10.0 | 0.91 | 1.05 | 1.00 | 1.43 | 1.17 | 1.49 | 1.156 | 0.590 | 59.82 | 7.5 |
| 10.1 | 0.95 | 1.12 | 1.03 | 1.43 | 1.21 | 1.50 | 1.174 | 0.587 | 60.07 | 7.4 |
| 10.2 | 0.99 | 1.18 | 1.06 | 1.42 | 1.23 | 1.51 | 1.190 | 0.583 | 60.23 | 7.3 |
| 10.5 | 1.26 | 1.52 | 1.28 | 1.49 | 1.33 | 1.50 | 1.289 | 0.558 | 59.37 | 7.2 |
| 11.0 | 1.24 | 1.50 | 1.18 | 2.27 | 2.71 | 2.50 | 1.435 | 0.868 | 96.77 | 14.1 |
| 11.5 | 0.39 | -0.11 | 0.32 | 2.43 | 2.54 | 2.35 | 1.151 | 1.060 | 123.58 | 20.0 |
| 12.0 | -0.01 | -0.32 | -0.06 | 1.98 | 1.66 | 1.91 | 0.928 | 0.995 | 120.99 | 21.4 |
| 12.5 | -0.23 | -0.11 | -0.16 | 1.77 | 1.29 | 1.46 | 0.821 | 0.918 | 116.28 | 21.0 |
| 13.0 | -0.33 | -0.04 | -0.06 | 1.25 | 1.04 | 1.17 | 0.714 | 0.808 | 106.44 | 20.4 |
| 13.5 | -0.11 | 0.11 | 0.03 | 0.99 | 0.96 | 1.08 | 0.714 | 0.707 | 96.70 | 17.0 |
| 14.0 | -0.01 | 0.12 | 0.06 | 0.90 | 0.91 | 0.94 | 0.699 | 0.656 | 93.10 | 15.7 |
| 14.5 | 0.05 | 0.18 | 0.14 | 0.81 | 0.79 | 0.81 | 0.685 | 0.588 | 86.42 | 14.0 |
| 15.0 | 0.09 | 0.20 | 0.14 | 0.73 | 0.75 | 0.77 | 0.673 | 0.557 | 84.74 | 13.5 |
| 15.5 | 0.13 | 0.21 | 0.19 | 0.65 | 0.68 | 0.67 | 0.659 | 0.507 | 79.59 | 12.4 |
| 16.0 | 0.19 | 0.24 | 0.23 | 0.59 | 0.60 | 0.60 | 0.655 | 0.455 | 73.86 | 11.1 |
| 16.5 | 0.23 | 0.27 | 0.26 | 0.53 | 0.53 | 0.55 | 0.652 | 0.412 | 68.95 | 10.1 |
| 17.0 | 0.27 | 0.33 | 0.30 | 0.49 | 0.48 | 0.50 | 0.660 | 0.371 | 63.89 | 8.8 |
| 17.5 | 0.27 | 0.37 | 0.33 | 0.44 | 0.45 | 0.45 | 0.661 | 0.337 | 59.79 | 8.0 |
| 18.0 | 0.32 | 0.37 | 0.36 | 0.38 | 0.44 | 0.40 | 0.667 | 0.307 | 56.01 | 7.2 |
| 18.5 | 0.36 | 0.38 | 0.40 | 0.33 | 0.37 | 0.36 | 0.670 | 0.264 | 49.52 | 6.3 |
| 19.0 | 0.40 | 0.43 | 0.43 | 0.30 | 0.32 | 0.33 | 0.689 | 0.230 | 44.25 | 5.2 |
| 19.5 | 0.44 | 0.47 | 0.47 | 0.27 | 0.31 | 0.31 | 0.709 | 0.208 | 41.08 | 4.3 |
| 20.0 | 0.48 | 0.49 | 0.50 | 0.27 | 0.29 | 0.29 | 0.728 | 0.194 | 39.38 | 3.7 |
| 20.5 | 0.49 | 0.51 | 0.51 | 0.24 | 0.26 | 0.27 | 0.730 | 0.179 | 37.12 | 3.5 |
| 21.0 | 0.53 | 0.53 | 0.53 | 0.22 | 0.25 | 0.24 | 0.745 | 0.159 | 33.86 | 2.9 |
| 21.5 | 0.55 | 0.55 | 0.55 | 0.21 | 0.22 | 0.22 | 0.757 | 0.145 | 31.55 | 2.6 |

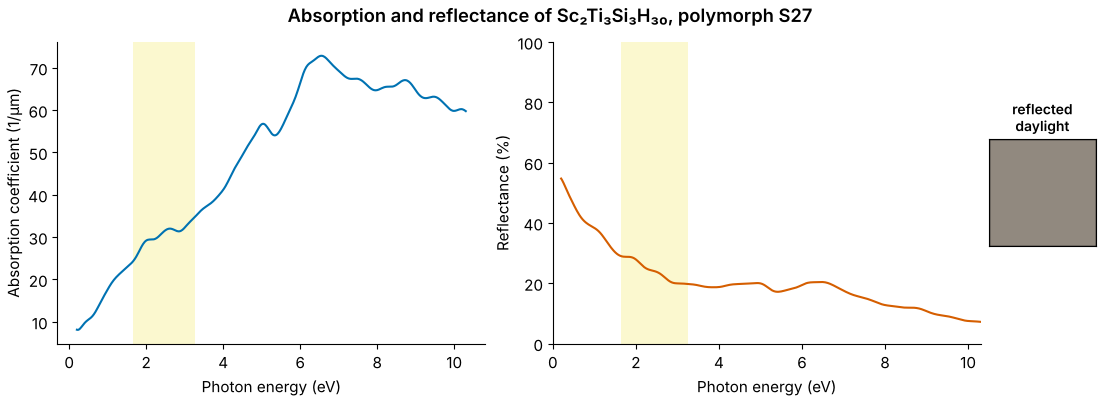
The absorption coefficient of the mean permittivity (left), and the reflectance face on as a mean over polarisations, smoothed by 0.05 eV (middle). Yellow marks the visible range. The square is the colour of reflected daylight.

Reflected daylight has the CIELAB coordinates L* 57, a* 1, b* 7, which is grey.

#### Energy loss and films

A fast electron loses energy in proportion to −Im(1/ε), which peaks at a plasmon, where ε₁ passes through zero. A peak at which ε₁ stays far from zero comes from transitions between bands, and the main plasmon can lie above the range shown. Local fields, which are left out, move such peaks.

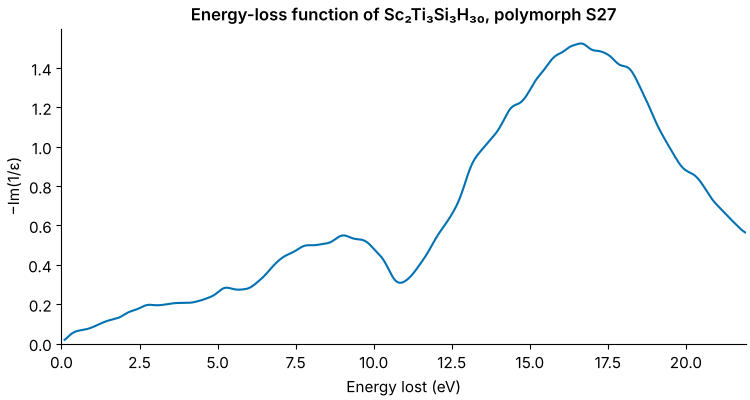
The loss function of the mean permittivity, as fast electrons would see it at small angles, smoothed by 0.1 eV.

| Peak (eV) | −Im(1/ε) | ε₁ there | ε₂ there |
| --- | --- | --- | --- |
| 9.04 | 0.55 | 0.67 | 1.51 |
| 16.64 | 1.52 | 0.26 | 0.52 |

A free-standing film of thickness d passes the share |(1 − r²) e^(iδ) / (1 − r² e^(2iδ))|² of the light, with r = (√ε − 1)/(√ε + 1) and δ = 2π √ε d/λ. The table gives it in %, for the mean permittivity.

| Wavelength (nm) | 5 nm | 20 nm | 50 nm |
| --- | --- | --- | --- |
| 193 | 65.0 | 23.4 | 3.0 |
| 248 | 67.1 | 27.6 | 5.8 |
| 355 | 73.7 | 36.6 | 13.5 |
| 405 | 75.5 | 39.1 | 15.7 |
| 486 | 75.7 | 39.4 | 15.7 |
| 589 | 75.9 | 39.6 | 16.2 |
| 656 | 75.2 | 38.6 | 15.8 |
| 1064 | 78.3 | 43.2 | 19.3 |
| 1550 | 81.3 | 48.2 | 22.9 |
| 2500 | 85.4 | 56.4 | 29.9 |

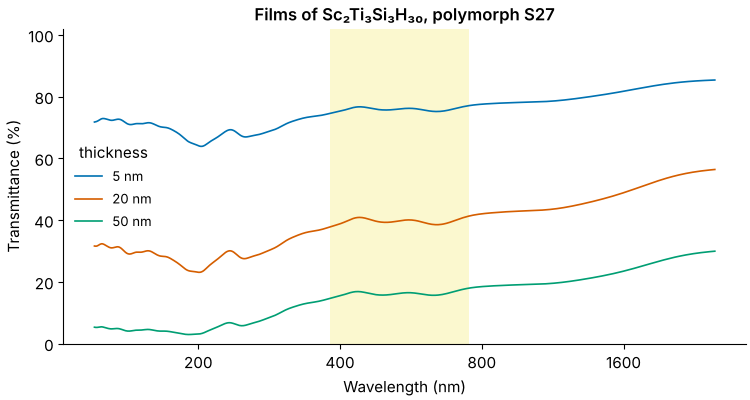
The transmittance of free-standing films of fine grains. Yellow marks the visible range.

#### Error bars

Each value was found again on each mesh alone. Its error bar is their standard deviation. The meshes are close to each other, and all have the same count along a₃, so that covers only part of the sampling's error, and not the smearing, the functional or the assumed damping. Every mesh has the carriers' plasma energies, whose own error is left out.

|  | Value | 15×10×2 | 15×11×2 | 16×11×2 | ± |
| --- | --- | --- | --- | --- | --- |
| Plasma edge along x, where ε₁ first rises through zero (eV) | 1.29 | 1.29 | 1.29 | 1.29 | 0.00 |
| Reflectance at 193 nm (%) | 20.4 | 20.5 | 20.4 | 20.4 | 0.0 |
| Reflectance at 450 nm (%) | 21.2 | 21.2 | 21.3 | 21.1 | 0.1 |
| Reflectance at 589 nm (%) | 26.5 | 26.3 | 26.6 | 26.7 | 0.2 |
| Reflectance at 1550 nm (%) | 40.1 | 40.1 | 40.1 | 40.0 | 0.1 |

#### Limits

n, k, α, the loss function and the films use the plain mean of ε, which is rough wherever ε₁ has unlike signs along the axes.



## Fermi surface and conduction of Sc2Ti3Si3H30 (S27)

The bands are VASP's, in r²SCAN, with a Hubbard U where the polymorph has one.

The values are those of state S27, which stands for the polymorph.

The cell, in Å, is the one relaxed in r²SCAN+rVV10, with 38 atoms. Tensors are in its Cartesian frame.

```
    3.3556     0.0000     0.0023
    0.0022     4.8737     0.0102
    0.7535     0.4499    26.2989
```

The density was found in r²SCAN without spin polarisation or U, in VASP, with plane waves to 500 eV on a 9×7×2 mesh. The levels were then calculated on a 20×14×4 mesh, at 564 distinct points, and BoltzTraP2's Fourier series carried them to a 147×99×21 one. All that took 4577 s on 16 CPUs (Intel Xeon @ 2.80GHz). These are the levels of the 7 bands that come nearest to the Fermi level, in eV from VASP's value of it, at the 120 points where one is nearest.

| k | Band 48 | Band 49 | Band 50 | Band 51 | Band 52 | Band 53 | Band 54 |
| --- | --- | --- | --- | --- | --- | --- | --- |
| (−0.3, 0.143, 0) | −1.742 | −1.239 | −0.460 | −0.002 | 0.872 | 1.007 | 1.170 |
| (0.35, 0.5, 0) | −1.764 | −0.848 | −0.528 | −0.002 | 0.100 | 0.134 | 0.795 |
| (−0.3, 0.143, 0.25) | −1.742 | −1.239 | −0.460 | −0.002 | 0.872 | 1.007 | 1.170 |
| (0.35, 0.5, 0.25) | −1.764 | −0.848 | −0.528 | −0.002 | 0.100 | 0.134 | 0.795 |
| (−0.35, 0.5, 0.25) | −1.764 | −0.848 | −0.528 | −0.002 | 0.100 | 0.134 | 0.795 |
| (0.3, −0.143, 0.25) | −1.742 | −1.239 | −0.460 | −0.002 | 0.872 | 1.007 | 1.170 |
| (−0.3, 0.143, 0.5) | −1.742 | −1.239 | −0.460 | −0.002 | 0.872 | 1.007 | 1.170 |
| (0.35, 0.5, 0.5) | −1.764 | −0.848 | −0.528 | −0.002 | 0.100 | 0.134 | 0.795 |
| (0.3, 0.143, 0) | −1.745 | −1.240 | −0.459 | −0.005 | 0.840 | 0.997 | 1.147 |
| (0.3, 0.143, 0.25) | −1.745 | −1.240 | −0.459 | −0.005 | 0.840 | 0.997 | 1.147 |
| (−0.3, −0.143, 0.25) | −1.745 | −1.240 | −0.459 | −0.005 | 0.840 | 0.997 | 1.147 |
| (0.3, 0.143, 0.5) | −1.745 | −1.240 | −0.459 | −0.005 | 0.840 | 0.997 | 1.147 |
| (−0.3, 0.429, 0) | −1.643 | −0.902 | −0.486 | 0.007 | 0.248 | 0.378 | 0.964 |
| (−0.3, 0.429, 0.25) | −1.643 | −0.902 | −0.486 | 0.007 | 0.248 | 0.378 | 0.964 |
| (0.3, −0.429, 0.25) | −1.643 | −0.902 | −0.486 | 0.007 | 0.248 | 0.378 | 0.964 |
| (−0.3, 0.429, 0.5) | −1.643 | −0.902 | −0.486 | 0.007 | 0.248 | 0.378 | 0.964 |
| (−0.3, 0.214, 0) | −1.756 | −1.207 | −0.401 | −0.008 | 0.738 | 0.893 | 1.017 |
| (−0.3, 0.214, 0.25) | −1.756 | −1.207 | −0.401 | −0.008 | 0.738 | 0.893 | 1.017 |
| (0.3, −0.214, 0.25) | −1.756 | −1.207 | −0.401 | −0.008 | 0.738 | 0.893 | 1.017 |
| (−0.3, 0.214, 0.5) | −1.756 | −1.207 | −0.401 | −0.008 | 0.738 | 0.893 | 1.017 |
| (0, 0.071, 0) | −0.322 | −0.009 | 0.191 | 0.319 | 0.669 | 0.895 | 0.900 |
| (0, 0.071, 0.25) | −0.322 | −0.009 | 0.191 | 0.319 | 0.669 | 0.895 | 0.900 |
| (0, −0.071, 0.25) | −0.322 | −0.009 | 0.191 | 0.319 | 0.669 | 0.895 | 0.900 |
| (0, 0.071, 0.5) | −0.322 | −0.009 | 0.191 | 0.319 | 0.669 | 0.895 | 0.900 |
| (0.3, 0.429, 0) | −1.644 | −0.901 | −0.482 | 0.010 | 0.219 | 0.373 | 0.955 |
| (0.3, 0.429, 0.25) | −1.644 | −0.901 | −0.482 | 0.010 | 0.219 | 0.373 | 0.955 |
| (−0.3, −0.429, 0.25) | −1.644 | −0.901 | −0.482 | 0.010 | 0.219 | 0.373 | 0.955 |
| (0.3, 0.429, 0.5) | −1.644 | −0.901 | −0.482 | 0.010 | 0.219 | 0.373 | 0.955 |
| (0.3, 0.214, 0) | −1.759 | −1.208 | −0.398 | −0.012 | 0.688 | 0.875 | 1.022 |
| (0.3, 0.214, 0.25) | −1.759 | −1.208 | −0.398 | −0.012 | 0.688 | 0.875 | 1.022 |
| (−0.3, −0.214, 0.25) | −1.759 | −1.208 | −0.398 | −0.012 | 0.688 | 0.875 | 1.022 |
| (0.3, 0.214, 0.5) | −1.759 | −1.208 | −0.398 | −0.012 | 0.688 | 0.875 | 1.022 |
| (0.2, 0.214, 0) | −1.235 | −0.805 | 0.014 | 0.184 | 0.713 | 0.840 | 0.973 |
| (0.1, 0.5, 0) | −0.641 | −0.507 | 0.014 | 0.417 | 0.497 | 0.648 | 0.891 |
| (0.2, 0.214, 0.25) | −1.235 | −0.805 | 0.014 | 0.184 | 0.713 | 0.840 | 0.973 |
| (0.1, 0.5, 0.25) | −0.641 | −0.507 | 0.014 | 0.417 | 0.497 | 0.648 | 0.891 |
| (−0.1, 0.5, 0.25) | −0.641 | −0.507 | 0.014 | 0.417 | 0.497 | 0.648 | 0.891 |
| (−0.2, −0.214, 0.25) | −1.235 | −0.805 | 0.014 | 0.184 | 0.713 | 0.840 | 0.973 |
| (0.2, 0.214, 0.5) | −1.235 | −0.805 | 0.014 | 0.184 | 0.713 | 0.840 | 0.973 |
| (0.1, 0.5, 0.5) | −0.641 | −0.507 | 0.014 | 0.417 | 0.497 | 0.648 | 0.891 |
| (−0.2, 0.214, 0) | −1.233 | −0.804 | 0.017 | 0.187 | 0.751 | 0.855 | 0.973 |
| (−0.2, 0.214, 0.25) | −1.233 | −0.804 | 0.017 | 0.187 | 0.751 | 0.855 | 0.973 |
| (0.2, −0.214, 0.25) | −1.233 | −0.804 | 0.017 | 0.187 | 0.751 | 0.855 | 0.973 |
| (−0.2, 0.214, 0.5) | −1.233 | −0.804 | 0.017 | 0.187 | 0.751 | 0.855 | 0.973 |
| (0, 0, 0) | −0.317 | −0.022 | 0.194 | 0.296 | 0.772 | 0.824 | 0.919 |
| (0, 0, 0.25) | −0.317 | −0.022 | 0.194 | 0.296 | 0.772 | 0.824 | 0.919 |
| (0, 0, 0.5) | −0.317 | −0.022 | 0.194 | 0.296 | 0.772 | 0.824 | 0.919 |
| (0, 0.143, 0) | −0.332 | 0.024 | 0.197 | 0.385 | 0.543 | 0.840 | 0.972 |
| (0, 0.143, 0.25) | −0.332 | 0.024 | 0.197 | 0.385 | 0.543 | 0.840 | 0.972 |
| (0, −0.143, 0.25) | −0.332 | 0.024 | 0.197 | 0.385 | 0.543 | 0.840 | 0.972 |
| (0, 0.143, 0.5) | −0.332 | 0.024 | 0.197 | 0.385 | 0.543 | 0.840 | 0.972 |
| (0.2, 0, 0) | −1.055 | −0.721 | 0.027 | 0.196 | 0.722 | 0.999 | 1.125 |
| (0.2, 0, 0.25) | −1.055 | −0.721 | 0.027 | 0.196 | 0.722 | 0.999 | 1.125 |
| (−0.2, 0, 0.25) | −1.055 | −0.721 | 0.027 | 0.196 | 0.722 | 0.999 | 1.125 |
| (0.2, 0, 0.5) | −1.055 | −0.721 | 0.027 | 0.196 | 0.722 | 0.999 | 1.125 |
| (0.15, 0.357, 0) | −0.958 | −0.753 | 0.030 | 0.332 | 0.639 | 0.744 | 0.850 |
| (0.15, 0.357, 0.25) | −0.958 | −0.753 | 0.030 | 0.332 | 0.639 | 0.744 | 0.850 |
| (−0.15, −0.357, 0.25) | −0.958 | −0.753 | 0.030 | 0.332 | 0.639 | 0.744 | 0.850 |
| (0.15, 0.357, 0.5) | −0.958 | −0.753 | 0.030 | 0.332 | 0.639 | 0.744 | 0.850 |
| (0, 0.429, 0) | −0.241 | −0.031 | 0.163 | 0.258 | 0.456 | 0.479 | 0.885 |
| (0, 0.429, 0.25) | −0.241 | −0.031 | 0.163 | 0.258 | 0.456 | 0.479 | 0.885 |
| (0, −0.429, 0.25) | −0.241 | −0.031 | 0.163 | 0.258 | 0.456 | 0.479 | 0.885 |
| (0, 0.429, 0.5) | −0.241 | −0.031 | 0.163 | 0.258 | 0.456 | 0.479 | 0.885 |
| (0.2, 0.071, 0) | −1.085 | −0.729 | 0.033 | 0.189 | 0.744 | 0.946 | 1.056 |
| (−0.3, 0.071, 0) | −1.675 | −1.245 | −0.518 | −0.033 | 0.946 | 1.121 | 1.257 |
| (−0.2, 0.071, 0) | −1.084 | −0.728 | 0.033 | 0.193 | 0.745 | 0.965 | 1.068 |
| (0.2, 0.071, 0.25) | −1.085 | −0.729 | 0.033 | 0.189 | 0.744 | 0.946 | 1.056 |
| (−0.3, 0.071, 0.25) | −1.675 | −1.245 | −0.518 | −0.033 | 0.946 | 1.121 | 1.257 |
| (−0.2, 0.071, 0.25) | −1.084 | −0.728 | 0.033 | 0.193 | 0.745 | 0.965 | 1.068 |
| (0.2, −0.071, 0.25) | −1.084 | −0.728 | 0.033 | 0.193 | 0.745 | 0.965 | 1.068 |
| (0.3, −0.071, 0.25) | −1.675 | −1.246 | −0.518 | −0.033 | 0.946 | 1.121 | 1.257 |
| (−0.2, −0.071, 0.25) | −1.085 | −0.729 | 0.033 | 0.189 | 0.744 | 0.946 | 1.056 |
| (0.2, 0.071, 0.5) | −1.085 | −0.729 | 0.033 | 0.189 | 0.744 | 0.946 | 1.056 |
| (−0.3, 0.071, 0.5) | −1.675 | −1.245 | −0.518 | −0.033 | 0.946 | 1.121 | 1.257 |
| (−0.2, 0.071, 0.5) | −1.084 | −0.728 | 0.033 | 0.193 | 0.745 | 0.965 | 1.068 |
| (0.3, 0.071, 0) | −1.677 | −1.246 | −0.517 | −0.034 | 0.937 | 1.099 | 1.246 |
| (0.3, 0.071, 0.25) | −1.677 | −1.246 | −0.517 | −0.034 | 0.937 | 1.099 | 1.246 |
| (−0.15, 0.357, 0) | −0.956 | −0.753 | 0.035 | 0.331 | 0.667 | 0.749 | 0.850 |
| (−0.15, 0.357, 0.25) | −0.956 | −0.753 | 0.035 | 0.331 | 0.667 | 0.749 | 0.850 |
| (0.15, −0.357, 0.25) | −0.956 | −0.753 | 0.035 | 0.331 | 0.667 | 0.749 | 0.850 |
| (−0.3, −0.071, 0.25) | −1.677 | −1.246 | −0.517 | −0.035 | 0.937 | 1.099 | 1.246 |
| (0.3, 0.071, 0.5) | −1.677 | −1.246 | −0.517 | −0.035 | 0.937 | 1.099 | 1.246 |
| (−0.15, 0.357, 0.5) | −0.956 | −0.753 | 0.035 | 0.331 | 0.667 | 0.749 | 0.850 |
| (0.2, 0.143, 0) | −1.158 | −0.755 | 0.038 | 0.180 | 0.769 | 0.868 | 0.992 |
| (0.3, 0.5, 0) | −1.624 | −0.844 | −0.529 | 0.038 | 0.172 | 0.329 | 0.945 |
| (0.2, 0.143, 0.25) | −1.158 | −0.755 | 0.038 | 0.180 | 0.769 | 0.868 | 0.992 |
| (0.3, 0.5, 0.25) | −1.624 | −0.844 | −0.529 | 0.038 | 0.172 | 0.329 | 0.945 |
| (−0.3, 0.5, 0.25) | −1.624 | −0.844 | −0.529 | 0.038 | 0.172 | 0.329 | 0.945 |
| (−0.2, −0.143, 0.25) | −1.158 | −0.755 | 0.038 | 0.180 | 0.769 | 0.868 | 0.992 |
| (0.2, 0.143, 0.5) | −1.158 | −0.755 | 0.038 | 0.180 | 0.769 | 0.868 | 0.992 |
| (0.3, 0.5, 0.5) | −1.624 | −0.844 | −0.529 | 0.038 | 0.172 | 0.329 | 0.945 |
| (−0.2, 0.143, 0) | −1.156 | −0.754 | 0.039 | 0.185 | 0.780 | 0.897 | 0.995 |
| (0, 0.357, 0) | −0.294 | 0.039 | 0.209 | 0.333 | 0.490 | 0.587 | 0.845 |
| (0.5, 0.357, 0) | −1.743 | −1.183 | −0.619 | −0.039 | 0.320 | 0.527 | 0.650 |
| (−0.2, 0.143, 0.25) | −1.156 | −0.754 | 0.039 | 0.185 | 0.780 | 0.897 | 0.995 |
| (0, 0.357, 0.25) | −0.294 | 0.039 | 0.209 | 0.333 | 0.490 | 0.587 | 0.845 |
| (0.5, 0.357, 0.25) | −1.743 | −1.183 | −0.619 | −0.039 | 0.320 | 0.527 | 0.650 |
| (0, −0.357, 0.25) | −0.294 | 0.039 | 0.209 | 0.333 | 0.490 | 0.587 | 0.845 |
| (0.5, −0.357, 0.25) | −1.743 | −1.183 | −0.619 | −0.039 | 0.320 | 0.527 | 0.650 |
| (0.2, −0.143, 0.25) | −1.156 | −0.754 | 0.039 | 0.185 | 0.780 | 0.897 | 0.995 |
| (−0.2, 0.143, 0.5) | −1.156 | −0.754 | 0.039 | 0.185 | 0.780 | 0.897 | 0.995 |
| (0, 0.357, 0.5) | −0.294 | 0.039 | 0.209 | 0.333 | 0.490 | 0.587 | 0.845 |
| (0.5, 0.357, 0.5) | −1.743 | −1.183 | −0.619 | −0.039 | 0.320 | 0.527 | 0.650 |
| (−0.3, 0.357, 0) | −1.678 | −1.022 | −0.405 | −0.040 | 0.391 | 0.518 | 0.975 |
| (−0.3, 0.357, 0.25) | −1.678 | −1.022 | −0.405 | −0.040 | 0.391 | 0.518 | 0.975 |
| (0.3, −0.357, 0.25) | −1.678 | −1.022 | −0.405 | −0.040 | 0.391 | 0.518 | 0.975 |
| (−0.3, 0.357, 0.5) | −1.678 | −1.022 | −0.404 | −0.040 | 0.391 | 0.518 | 0.975 |
| (−0.2, 0.286, 0) | −1.279 | −0.880 | −0.041 | 0.199 | 0.668 | 0.827 | 0.959 |
| (0.3, 0.357, 0) | −1.681 | −1.021 | −0.398 | −0.041 | 0.347 | 0.507 | 0.969 |
| (−0.2, 0.286, 0.25) | −1.279 | −0.880 | −0.041 | 0.199 | 0.668 | 0.827 | 0.959 |
| (0.3, 0.357, 0.25) | −1.681 | −1.021 | −0.398 | −0.041 | 0.347 | 0.507 | 0.969 |
| (−0.3, −0.357, 0.25) | −1.681 | −1.021 | −0.398 | −0.041 | 0.347 | 0.507 | 0.969 |
| (0.2, −0.286, 0.25) | −1.279 | −0.880 | −0.041 | 0.199 | 0.668 | 0.827 | 0.959 |
| (−0.2, 0.286, 0.5) | −1.279 | −0.880 | −0.041 | 0.199 | 0.668 | 0.827 | 0.959 |
| (0.3, 0.357, 0.5) | −1.681 | −1.021 | −0.398 | −0.041 | 0.347 | 0.507 | 0.969 |
| (0.2, 0.286, 0) | −1.281 | −0.880 | −0.044 | 0.198 | 0.620 | 0.820 | 0.958 |
| (0.2, 0.286, 0.25) | −1.281 | −0.880 | −0.044 | 0.198 | 0.620 | 0.820 | 0.958 |
| (−0.2, −0.286, 0.25) | −1.281 | −0.880 | −0.044 | 0.198 | 0.620 | 0.820 | 0.958 |
| (0.2, 0.286, 0.5) | −1.281 | −0.880 | −0.044 | 0.198 | 0.620 | 0.820 | 0.958 |
| (−0.3, 0.286, 0) | −1.714 | −1.136 | −0.367 | −0.046 | 0.563 | 0.717 | 0.966 |

For the density VASP printed:

```
       N       E                     dE             d eps       ncg     rms          rms(c)
DAV:   1    -0.217271436810E+03   -0.21727E+03   -0.23134E+01 20800   0.271E+01    0.201E+01
DAV:   2    -0.236183821098E+03   -0.18912E+02   -0.17313E+02 20440   0.113E+02    0.323E+01
DAV:   3    -0.226287490006E+03    0.98963E+01   -0.16408E+02 21080   0.707E+01    0.234E+01
DAV:   4    -0.212635649440E+03    0.13652E+02   -0.45108E+01 21152   0.335E+01    0.117E+01
DAV:   5    -0.211503681915E+03    0.11320E+01   -0.48129E+00 20936   0.993E+00    0.875E+00
DAV:   6    -0.210323952209E+03    0.11797E+01   -0.14742E+00 21320   0.631E+00    0.615E+00
DAV:   7    -0.209515494104E+03    0.80846E+00   -0.18252E+00 21936   0.804E+00    0.212E+00
DAV:   8    -0.209536365094E+03   -0.20871E-01   -0.29015E-01 21288   0.286E+00    0.157E+00
DAV:   9    -0.209551113937E+03   -0.14749E-01   -0.44929E-02 22096   0.110E+00    0.138E+00
DAV:  10    -0.209568768189E+03   -0.17654E-01   -0.22787E-01 21048   0.378E+00    0.147E+00
DAV:  11    -0.209534306879E+03    0.34461E-01   -0.49487E-02 19904   0.158E+00    0.606E-01
DAV:  12    -0.209533218455E+03    0.10884E-02   -0.80992E-03 20808   0.507E-01    0.439E-01
DAV:  13    -0.209531335960E+03    0.18825E-02   -0.33134E-03 21816   0.374E-01    0.228E-01
DAV:  14    -0.209530542102E+03    0.79386E-03   -0.40410E-03 21112   0.467E-01    0.668E-02
DAV:  15    -0.209530512550E+03    0.29552E-04   -0.48394E-04 20432   0.143E-01    0.363E-02
DAV:  16    -0.209530472131E+03    0.40419E-04   -0.10852E-04 15904   0.965E-02    0.206E-02
DAV:  17    -0.209530435948E+03    0.36184E-04   -0.40470E-05 11704   0.733E-02    0.169E-02
DAV:  18    -0.209530443974E+03   -0.80264E-05   -0.66245E-05 14008   0.481E-02    0.221E-02
DAV:  19    -0.209530435948E+03    0.80264E-05   -0.16819E-05  9568   0.551E-02    0.520E-03
DAV:  20    -0.209530437417E+03   -0.14692E-05   -0.13388E-05 10128   0.243E-02
   1 F= -.20953044E+03 E0= -.20951769E+03  d E =-.254959E-01
```

### The Fermi surface

Counting the electrons on the fine mesh at 300 K puts the Fermi level −7 meV from VASP's. The sheets are:

| Band | Share of the zone filled | States per eV and cell | Speed (10⁶ m/s) | Width (eV) |
| --- | --- | --- | --- | --- |
| 49 | 0.962 | 1.10 | 0.23 | 1.93 |
| 50 | 0.641 | 1.10 | 0.32 | 1.89 |
| 51 | 0.397 | 2.81 | 0.15 | 0.80 |

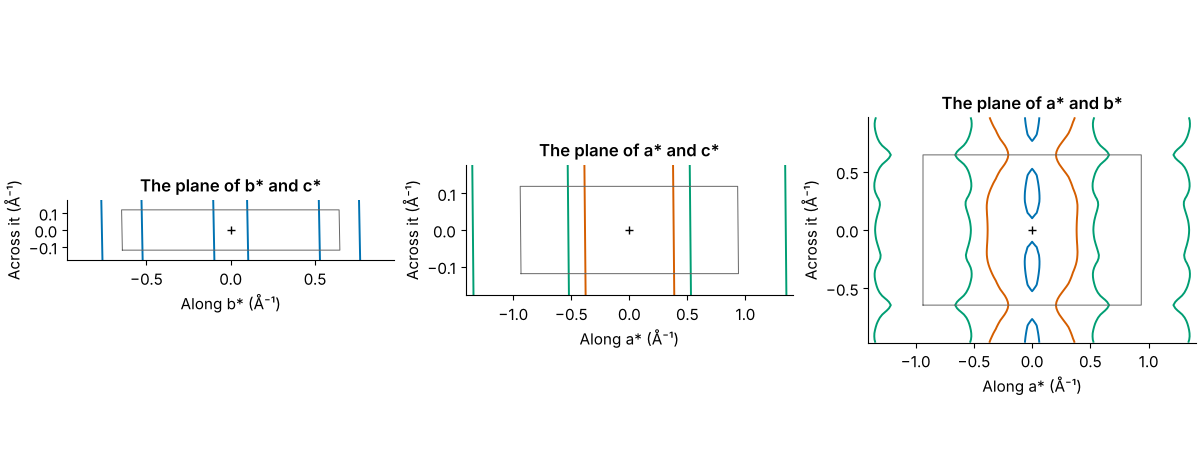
The Fermi surface of Sc2Ti3Si3H30 (S27), cut by three planes through Γ, which the cross marks. The grey outline is one cell of the reciprocal lattice, whose a*, b* and c* lie along the Cartesian directions (1.00, 0.00, −0.03), (0.00, 1.00, −0.02) and (0.00, 0.00, 1.00). A long, thin plane is stretched, so its two axes have different scales. Colours tell the bands apart.

### Conduction

With one time τ between collisions, σ/τ = e² ∑ vv (−∂f/∂E) over a unit volume. At 300 K, in 10¹⁹ S/(m s), it is:

```
    7.671    -0.011     0.005
   -0.011     1.053     0.002
    0.005     0.002     0.000
```

Each principal value gives a plasma energy ħ√(σ/τε₀). With one free path λ instead, σ/λ is the same sum with each term over its speed. In 10¹⁴ S/m² it is:

```
    3.046    -0.002     0.002
   -0.002     0.535     0.001
    0.002     0.001     0.000
```

3 bands cross the Fermi level, with 0.13 states per eV and atom and a root mean square speed of 0.22×10⁶ m/s. The unscreened plasma energies along the principal axes are under 0.01, 0.72 and 1.9 eV. The product of the resistivity and the free path is 84×10⁻¹⁶ Ω m², the inverse of the mean σ/λ, which is for grains side by side.

| T (K) | Fermi level (meV) | States per eV and atom | σ/τ (S/(m s)) | σ/τ on the coarser mesh | S (μV/K) | S on the coarser mesh |
| --- | --- | --- | --- | --- | --- | --- |
| 300 | −7 | 0.133 | 2.91×10¹⁹ | 2.81×10¹⁹ | +21.5 | +20.4 |
| 600 | 0 | 0.135 | 2.93×10¹⁹ | 2.81×10¹⁹ | +21.1 | +24.3 |
| 900 | 0 | 0.137 | 3.01×10¹⁹ | 2.90×10¹⁹ | +18.5 | +23.6 |

### Limits

The crystal conducts over twenty times worse along (0.00, 0.00, 1.00) than across it, so band transport hardly applies that way. A mesh twice as coarse, on the same density, changes the mean σ/τ by 3%, and a Fourier series smooths the places where bands cross. Spin–orbit coupling is left out. The time between collisions wasn't calculated, since that needs the coupling to phonons, so no resistivity is predicted. One time for all carriers often gives a metal's Seebeck coefficient the wrong sign.

## Electron–phonon coupling and superconductivity of Sc2Ti3Si3H30 in polymorph S27

Structure: S27 (P1), 38 atoms

Phonons scatter a metal's electrons between states at the Fermi level, and the strength λ of that scattering sets their extra mass and whether they pair. It is λ = N Σ ⟨|∂H/∂q|²⟩/ω², summed over the modes of a supercell, where N is its density of states for one spin, q is a mode's mass-weighted amplitude, and the mean is over pairs of states at the Fermi level.

The modes are sorted by frequency into groups. A group's modes are displaced together, each by A/ω with a random sign, so that the mean square change ΔH of the Hamiltonian is A² times the group's sum, apart from cross terms that average out over patterns of signs. A is set so that no atom moves by more than 0.04 Å. VASP calculates each arrangement forward and reversed. Its Hamiltonian is rebuilt among the states at rest within 2 eV of the Fermi level, from its levels and the overlaps of the smooth orbitals, and ΔH is half the difference of the two.

Gaussians stand for the Fermi surface, and their width is their standard deviation. S is the weighted sum of |ΔH|² over pairs of different states, and P their weight. Pairs that lie too close in wave vector for the supercell to tell apart have the rest of the weight, n² − P, where n is the mesh's own density of states. They take D, the variance of the states' own shifts. So the mean square is [S + (n² − P) D]/n², or S/P where P exceeds n².

The modes are those of the learned potential PET-MAD. The same runs correct their stiffness: r is DFT's restoring work on a group, −Σ F·u over the atoms' forces and displacements, over the potential's, which is A² for each mode. A group's coupling is then λ = N × mean square/(A² r), and its frequency is the potential's times √r.

### The density of states

The electron density of the primitive cell of 38 atoms was converged on a mesh of 8×5×1, in r²SCAN+rVV10:

```
ENCUT = 500
EDIFF = 3.8e-06
NBANDS = 85
ISMEAR = 0
SIGMA = 0.15
METAGGA = R2SCAN
LUSE_VDW = True
BPARAM = 11.95
CPARAM = 0.0093
ISYM = -1
```

```
       N       E                     dE             d eps       ncg     rms          rms(c)
DAV:   1    -0.209969940735E+03   -0.20997E+03   -0.27355E+01  6150   0.184E+01    0.982E+00
DAV:   2    -0.246156228041E+03   -0.36186E+02   -0.33341E+02  6900   0.636E+01    0.380E+01
DAV:   3    -0.208935531383E+03    0.37221E+02   -0.33296E+02  6600   0.540E+01    0.146E+01
DAV:   4    -0.207363691972E+03    0.15718E+01   -0.20888E+01  6330   0.164E+01    0.558E+00
DAV:   5    -0.207262986443E+03    0.10071E+00   -0.13995E+00  6495   0.529E+00    0.408E+00
DAV:   6    -0.207032875291E+03    0.23011E+00   -0.51008E-01  6600   0.338E+00    0.254E+00
DAV:   7    -0.206954449883E+03    0.78425E-01   -0.33192E-01  6570   0.334E+00    0.119E+00
DAV:   8    -0.206947534663E+03    0.69152E-02   -0.94814E-02  6435   0.171E+00    0.480E-01
DAV:   9    -0.206947405548E+03    0.12912E-03   -0.40633E-02  6240   0.102E+00    0.344E-01
DAV:  10    -0.206946241641E+03    0.11639E-02   -0.68170E-03  6165   0.467E-01    0.175E-01
DAV:  11    -0.206945746574E+03    0.49507E-03   -0.26051E-03  6390   0.282E-01    0.909E-02
DAV:  12    -0.206945555631E+03    0.19094E-03   -0.98154E-04  6315   0.190E-01    0.229E-02
DAV:  13    -0.206945536841E+03    0.18790E-04   -0.13750E-04  6015   0.624E-02    0.165E-02
DAV:  14    -0.206945509188E+03    0.27653E-04   -0.29980E-05  5580   0.376E-02    0.145E-02
DAV:  15    -0.206945492234E+03    0.16955E-04   -0.33502E-05  4755   0.376E-02    0.534E-03
DAV:  16    -0.206945493554E+03   -0.13200E-05   -0.24810E-05  4785   0.202E-02
   1 F= -.20694549E+03 E0= -.20691848E+03  d E =-.540267E-01
 E-fermi :   2.1686
```

With that density and the kinetic-energy density held, the levels were found again on a mesh of 15×10×2, where the electrons fill them to 2.1717 eV. That mesh gives:

| Gaussians' width (eV) | States per eV, spin and cell at the Fermi level |
| --- | --- |
| 0.05 | 2.5211 |
| 0.1 | 2.5668 |
| 0.15 | 2.5995 |
| 0.2 | 2.6088 |
| 0.3 | 2.5747 |

With Gaussians of 0.1 eV, from −1 to +1 eV about the Fermi level in steps of 0.05 eV, it is:

```
1.732 1.646 1.585 1.550 1.516 1.453 1.355 1.271 1.280 1.429 1.673 1.901 2.029 2.057 2.055 2.097 2.221 2.396 2.540 2.590 2.567 2.561 2.660 2.875 3.119 3.275 3.279 3.147 2.947 2.771 2.703 2.786 3.007 3.319 3.680 4.065 4.436 4.749 4.989 5.169 5.283
```

λ and the Sommerfeld coefficient take the density of states at 0.05 eV, 0.133 per eV and atom, the narrowest width that agrees within a tenth with the 0.133 of the carriers' calculation, which interpolates the bands and smears them as at 300 K. Their difference is taken as its error, which that choice keeps under a tenth.

### The main supercell, of 152 atoms

Its vectors are 8.29, 8.30 and 26.31 Å long. The potential's phonons, in THz, are:

```
4.96i 4.72i 4.22i 3.82i 3.50i 3.43i 3.43i 2.88i 2.88i 2.81i 2.81i 2.81i 2.54i 1.99i 1.91i 1.91i
1.58i 1.58i 0.24i 0.59 0.85 0.85 0.87 0.95 1.26 1.57 1.57 1.65 1.68 1.78 2.01 2.02
2.02 2.13 2.25 2.25 2.25 2.30 2.40 2.40 2.41 2.59 2.69 2.69 2.70 2.77 2.83 2.88
2.91 2.95 2.95 3.08 3.11 3.11 3.20 3.20 3.20 3.25 3.29 3.29 3.29 3.33 3.33 3.49
3.49 3.50 3.55 3.57 3.58 3.59 3.59 3.60 3.61 3.62 3.62 3.62 3.74 3.74 3.83 3.83
3.84 3.94 3.95 3.97 3.97 4.00 4.00 4.08 4.08 4.11 4.12 4.16 4.20 4.20 4.24 4.25
4.32 4.32 4.36 4.36 4.39 4.39 4.40 4.41 4.45 4.46 4.46 4.47 4.53 4.58 4.60 4.60
4.67 4.67 4.68 4.73 4.76 4.76 4.80 4.81 4.84 4.84 4.86 4.93 5.04 5.04 5.04 5.05
5.06 5.08 5.08 5.08 5.15 5.17 5.21 5.21 5.24 5.25 5.32 5.32 5.34 5.34 5.36 5.38
5.43 5.46 5.47 5.54 5.54 5.54 5.58 5.66 5.66 5.68 5.71 5.77 5.77 5.80 5.81 5.81
5.82 5.86 5.86 5.88 5.90 5.91 5.91 5.92 6.00 6.01 6.01 6.06 6.06 6.06 6.07 6.13
6.15 6.17 6.17 6.24 6.26 6.26 6.30 6.36 6.37 6.37 6.44 6.44 6.52 6.58 6.61 6.61
6.62 6.70 6.70 6.78 6.81 6.95 7.01 7.08 7.12 7.13 7.13 7.15 7.22 7.22 7.24 7.26
7.26 7.36 7.42 7.46 7.46 7.50 7.51 7.53 7.55 7.64 7.65 7.65 7.71 7.73 7.76 7.76
7.84 7.86 8.01 8.01 8.03 8.11 8.20 8.20 8.34 8.34 8.35 8.45 8.53 8.60 8.60 8.71
8.72 8.82 8.92 8.97 9.14 9.14 9.21 9.21 9.49 9.49 9.54 9.70 9.71 10.27 10.27 10.32
10.40 10.42 10.46 10.46 10.51 10.51 10.57 10.71 10.77 11.32 11.59 11.59 11.62 11.87 11.88 11.88
11.96 12.03 12.07 12.12 12.12 12.22 12.29 12.29 12.52 12.60 12.65 12.67 12.82 12.82 12.93 12.93
13.06 14.26 14.35 14.35 14.44 15.56 15.83 15.89 16.01 16.01 16.14 16.14 16.14 16.27 16.44 17.05
17.05 17.52 17.52 18.04 18.19 18.31 18.39 18.39 18.43 18.46 18.49 18.49 18.84 19.36 20.48 20.54
20.54 20.56 21.64 21.64 22.25 22.54 23.83 23.83 24.62 25.23 25.23 25.61 25.72 26.06 26.08 26.18
26.18 26.20 26.25 26.31 26.31 26.37 27.10 27.10 27.65 27.70 27.81 27.96 27.98 27.98 28.01 28.12
28.12 28.76 28.76 28.77 28.95 28.95 29.38 29.41 29.81 30.47 30.59 30.95 30.95 31.96 32.49 32.57
32.57 32.59 32.59 32.78 33.42 35.06 35.06 35.10 35.49 35.49 35.64 35.76 35.81 35.81 36.76 36.89
36.89 36.97 36.97 37.32 37.45 38.13 38.59 38.59 39.10 39.19 39.59 39.59 40.13 40.40 41.31 41.38
41.38 46.26 46.37 46.37 46.37 46.38 46.83 46.83 47.10 119.15 119.93 119.93 120.53 126.37 126.71 126.71
126.78 130.70 130.87 130.90 130.94 130.96 130.96 131.07 131.08 131.09 131.09 131.14 131.14 131.16 131.18 131.18
131.21 131.21 131.24 131.24 131.25 131.50 131.71 131.73 131.73 131.80 131.81 131.85 131.86 131.86 131.95 131.96
131.96 132.09 132.11 132.11 132.11
```

| Group | Modes | From (THz) | To (THz) | Geometric mean (THz) | Share on H | Share on Si | Share on Sc | Share on Ti |
| --- | --- | --- | --- | --- | --- | --- | --- | --- |
| 1 | 32 | 0.59 | 2.95 | 1.91 | 0.93 | 0.01 | 0.03 | 0.03 |
| 2 | 146 | 3.08 | 6.81 | 4.81 | 0.73 | 0.06 | 0.11 | 0.11 |
| 3 | 106 | 6.95 | 16.44 | 9.93 | 0.53 | 0.25 | 0.06 | 0.17 |
| 4 | 106 | 17.05 | 47.10 | 29.09 | 0.99 | 0.00 | 0.01 | 0.01 |
| 5 | 44 | 119.15 | 132.11 | 129.90 | 1.00 | 0.00 | 0.00 | 0.00 |

At rest, on a 3×3×1 mesh of 5 distinct wave vectors, VASP gave the lines below. Each batch of displaced runs had its own run at rest, so n and P can differ in their last digits from those shown.

```
       N       E                     dE             d eps       ncg     rms          rms(c)
DAV:   1    -0.830799179139E+03   -0.83080E+03   -0.22443E+01  5625   0.136E+01    0.956E+00
DAV:   2    -0.864464087252E+03   -0.33665E+02   -0.17467E+02  6120   0.292E+01    0.361E+01
DAV:   3    -0.827116251670E+03    0.37348E+02   -0.10504E+02  5535   0.299E+01    0.779E+00
DAV:   4    -0.827966196601E+03   -0.84994E+00   -0.42667E+00  5865   0.719E+00    0.480E+00
DAV:   5    -0.827849542470E+03    0.11665E+00   -0.80632E-01  5985   0.400E+00    0.377E+00
DAV:   6    -0.827887050685E+03   -0.37508E-01   -0.96973E-01  6180   0.282E+00    0.248E+00
DAV:   7    -0.827850026170E+03    0.37025E-01   -0.97937E-01  6015   0.324E+00    0.219E+00
DAV:   8    -0.827789238281E+03    0.60788E-01   -0.18984E-01  5595   0.205E+00    0.996E-01
DAV:   9    -0.827782735496E+03    0.65028E-02   -0.45776E-02  5865   0.849E-01    0.488E-01
DAV:  10    -0.827779501955E+03    0.32335E-02   -0.14705E-02  5880   0.486E-01    0.245E-01
DAV:  11    -0.827778343080E+03    0.11589E-02   -0.56740E-03  6090   0.249E-01    0.115E-01
DAV:  12    -0.827778186902E+03    0.15618E-03   -0.15599E-03  6075   0.158E-01    0.625E-02
DAV:  13    -0.827778012143E+03    0.17476E-03   -0.41104E-04  5985   0.111E-01    0.441E-02
DAV:  14    -0.827777953224E+03    0.58919E-04   -0.21940E-04  5115   0.708E-02    0.301E-02
DAV:  15    -0.827777881325E+03    0.71899E-04   -0.42009E-05  3960   0.450E-02    0.179E-02
DAV:  16    -0.827777862741E+03    0.18584E-04   -0.67535E-05  4050   0.378E-02    0.160E-02
DAV:  17    -0.827777844602E+03    0.18139E-04   -0.29917E-05  3435   0.308E-02    0.696E-03
DAV:  18    -0.827777836726E+03    0.78758E-05   -0.28093E-05  4110   0.247E-02
   1 F= -.82777784E+03 E0= -.82765897E+03  d E =-.237741E+00
 E-fermi :   2.1543
```

The root mean square force is 0.025 eV/Å. The levels within 0.45 eV of the Fermi level, measured from it, are:

```
Γ: −0.398 −0.398 −0.341 −0.311 −0.014 0.101 0.101 0.194 0.302 0.314 0.314
(0, 0.333, 0): −0.195 −0.153 −0.105 0.010 0.284 0.294 0.347 0.423
(0.333, −0.333, 0): −0.301 −0.187 −0.186 −0.037 0.059 0.079 0.085 0.219 0.367 0.390
(0.333, 0, 0): −0.446 −0.194 −0.153 −0.106 0.015 0.284 0.293 0.352 0.378
(0.333, 0.333, 0): −0.406 −0.379 −0.128 −0.122 0.066 0.090 0.165 0.170 0.259 0.428
```

With Gaussians of 0.15 eV this mesh has n = 10.5973 states per eV and spin, and its pairs of different states have the weight P = 96.7801 per eV².

As an example of the elements, these are the sizes in meV of pattern 1's ΔH among the levels nearest the Fermi level at (0.333, −0.333, 0), which lie at −0.187, −0.186, −0.037, 0.059, 0.079 and 0.085 eV:

```
Group 1
   0.60    0.02    0.10    0.04    0.06    0.09
   0.02    1.00    0.03    0.07    0.23    0.07
   0.10    0.03    0.65    0.02    0.08    0.08
   0.04    0.07    0.02    0.60    0.07    0.12
   0.06    0.23    0.08    0.07    0.70    0.01
   0.09    0.07    0.08    0.12    0.01    0.80
Group 2
   0.88    0.52    0.52    0.42    0.37    0.41
   0.52    0.42    0.56    0.56    0.50    0.71
   0.52    0.56    0.35    0.88    0.57    0.74
   0.42    0.56    0.88    1.70    0.17    0.16
   0.37    0.50    0.57    0.17    0.30    0.92
   0.41    0.71    0.74    0.16    0.92    0.40
Group 3
   1.91    2.53    0.71    0.57    2.39    0.16
   2.53    0.29    1.02    1.25    1.19    2.79
   0.71    1.02    1.75    0.66    2.28    1.53
   0.57    1.25    0.66    0.80    0.69    0.31
   2.39    1.19    2.28    0.69    0.19    1.32
   0.16    2.79    1.53    0.31    1.32    0.38
Group 4
   0.69    0.95    2.17    2.11    0.55    0.51
   0.95    2.66    1.40    1.43    1.36    0.65
   2.17    1.40    0.00    0.12    2.46    2.09
   2.11    1.43    0.12    1.10    1.22    0.24
   0.55    1.36    2.46    1.22    1.66    0.86
   0.51    0.65    2.09    0.24    0.86    0.26
Group 5
  22.39    2.72    3.93    0.32    2.50    1.22
   2.72   22.26    3.51    0.27    1.19    2.69
   3.93    3.51   29.77    0.42    3.97    3.60
   0.32    0.27    0.42   23.15    0.25    0.13
   2.50    1.19    3.97    0.25   22.04    3.27
   1.22    2.69    3.60    0.13    3.27   22.71
```

Pattern 1. VASP's last line for each group, forward and then reversed:

```
   1 F= -.82777757E+03 E0= -.82765866E+03  d E =-.237828E+00
   1 F= -.82777776E+03 E0= -.82765896E+03  d E =-.237604E+00
   1 F= -.82777581E+03 E0= -.82765722E+03  d E =-.237180E+00
   1 F= -.82777710E+03 E0= -.82765800E+03  d E =-.238194E+00
   1 F= -.82777282E+03 E0= -.82765422E+03  d E =-.237199E+00
   1 F= -.82777332E+03 E0= -.82765418E+03  d E =-.238293E+00
   1 F= -.82774310E+03 E0= -.82762364E+03  d E =-.238914E+00
   1 F= -.82774559E+03 E0= -.82762721E+03  d E =-.236765E+00
   1 F= -.82662262E+03 E0= -.82650553E+03  d E =-.234183E+00
   1 F= -.82667626E+03 E0= -.82655590E+03  d E =-.240721E+00
```

| Group | A² (meV) | DFT's work (meV) | S (meV²/eV²) | D (meV²) | Mean square (meV²) | Its λ |
| --- | --- | --- | --- | --- | --- | --- |
| 1 | 0.0065 | 0.67 | 2.027 | 0.028 | 0.022 | 0.0118 |
| 2 | 0.0234 | 3.21 | 31.900 | 0.634 | 0.372 | 0.1650 |
| 3 | 0.1144 | 9.72 | 190.471 | 1.222 | 1.865 | 0.1974 |
| 4 | 0.6175 | 67.13 | 251.912 | 2.732 | 2.621 | 0.0420 |
| 5 | 51.8338 | 2281.80 | 617.398 | 9.286 | 6.781 | 0.0013 |

Pattern 2. VASP's last line for each group, forward and then reversed:

```
   1 F= -.82777753E+03 E0= -.82765869E+03  d E =-.237691E+00
   1 F= -.82777791E+03 E0= -.82765906E+03  d E =-.237698E+00
   1 F= -.82777655E+03 E0= -.82765784E+03  d E =-.237408E+00
   1 F= -.82777590E+03 E0= -.82765691E+03  d E =-.237981E+00
   1 F= -.82777273E+03 E0= -.82765351E+03  d E =-.238430E+00
   1 F= -.82777375E+03 E0= -.82765524E+03  d E =-.237012E+00
   1 F= -.82774586E+03 E0= -.82762697E+03  d E =-.237772E+00
   1 F= -.82774434E+03 E0= -.82762546E+03  d E =-.237769E+00
   1 F= -.82682498E+03 E0= -.82670817E+03  d E =-.233616E+00
   1 F= -.82671727E+03 E0= -.82659662E+03  d E =-.241305E+00
```

| Group | A² (meV) | DFT's work (meV) | S (meV²/eV²) | D (meV²) | Mean square (meV²) | Its λ |
| --- | --- | --- | --- | --- | --- | --- |
| 1 | 0.0077 | 0.64 | 1.336 | 0.009 | 0.013 | 0.0060 |
| 2 | 0.0251 | 3.77 | 79.362 | 0.357 | 0.756 | 0.3126 |
| 3 | 0.1102 | 9.66 | 122.547 | 1.853 | 1.347 | 0.1480 |
| 4 | 0.6037 | 65.59 | 240.797 | 4.082 | 2.708 | 0.0444 |
| 5 | 46.2279 | 2037.77 | 595.368 | 11.010 | 6.823 | 0.0015 |

Pattern 3. VASP's last line for each group, forward and then reversed:

```
   1 F= -.82777783E+03 E0= -.82765894E+03  d E =-.237785E+00
   1 F= -.82777770E+03 E0= -.82765891E+03  d E =-.237586E+00
   1 F= -.82777663E+03 E0= -.82765757E+03  d E =-.238119E+00
   1 F= -.82777558E+03 E0= -.82765692E+03  d E =-.237303E+00
   1 F= -.82777141E+03 E0= -.82765228E+03  d E =-.238244E+00
   1 F= -.82777100E+03 E0= -.82765233E+03  d E =-.237342E+00
   1 F= -.82775991E+03 E0= -.82764104E+03  d E =-.237728E+00
   1 F= -.82775955E+03 E0= -.82764063E+03  d E =-.237837E+00
   1 F= -.82675503E+03 E0= -.82663452E+03  d E =-.241004E+00
   1 F= -.82672440E+03 E0= -.82660740E+03  d E =-.234001E+00
```

| Group | A² (meV) | DFT's work (meV) | S (meV²/eV²) | D (meV²) | Mean square (meV²) | Its λ |
| --- | --- | --- | --- | --- | --- | --- |
| 1 | 0.0053 | 0.48 | 2.221 | 0.031 | 0.024 | 0.0160 |
| 2 | 0.0286 | 3.94 | 39.279 | 0.339 | 0.397 | 0.1442 |
| 3 | 0.1477 | 13.63 | 144.330 | 0.603 | 1.368 | 0.1121 |
| 4 | 0.3390 | 36.26 | 139.590 | 1.905 | 1.506 | 0.0439 |
| 5 | 47.5922 | 2101.95 | 544.672 | 14.694 | 6.881 | 0.0015 |

Here N = 4 × 2.5211 = 10.0845 per eV, which is kept at every width. Averaged over the patterns:

| Group | r | Frequency times √r (THz) | λ at 0.05 eV | λ at 0.1 eV | λ at 0.15 eV | λ at 0.2 eV | λ at 0.3 eV |
| --- | --- | --- | --- | --- | --- | --- | --- |
| 1 | 2.876 | 3.24 | 0.0080 | 0.0106 | 0.0113 | 0.0110 | 0.0102 |
| 2 | 0.971 | 4.74 | 0.1855 | 0.2095 | 0.2072 | 0.2003 | 0.1953 |
| 3 | 0.833 | 9.06 | 0.1196 | 0.1480 | 0.1525 | 0.1524 | 0.1509 |
| 4 | 1.020 | 29.38 | 0.0241 | 0.0360 | 0.0434 | 0.0470 | 0.0494 |
| 5 | 1.002 | 130.03 | 0.0015 | 0.0016 | 0.0014 | 0.0012 | 0.0009 |
| Sum |  |  | 0.3388 | 0.4056 | 0.4159 | 0.4118 | 0.4067 |

### The small supercell, of 76 atoms

Its vectors are 5.92, 5.92 and 26.31 Å long. The potential's phonons, in THz, are:

```
5.04i 4.88i 4.53i 4.38i 3.69i 3.00i 2.54i 1.99i 0.72i 0.22i 0.88 0.95 1.26 1.40 1.66 1.78
1.99 2.01 2.14 2.25 2.31 2.42 2.57 2.59 2.70 2.83 2.89 2.91 3.08 3.20 3.20 3.29
3.29 3.34 3.58 3.61 3.61 3.66 3.82 3.84 3.95 4.00 4.02 4.05 4.11 4.22 4.24 4.35
4.45 4.46 4.53 4.56 4.63 4.69 4.73 4.81 4.83 4.86 4.86 4.88 5.01 5.04 5.05 5.10
5.15 5.17 5.25 5.25 5.34 5.35 5.46 5.47 5.54 5.57 5.68 5.70 5.76 5.82 5.83 5.85
5.88 5.91 5.92 6.02 6.05 6.08 6.13 6.28 6.30 6.36 6.42 6.52 6.64 6.69 6.78 6.81
6.95 7.00 7.01 7.02 7.12 7.19 7.22 7.31 7.33 7.53 7.55 7.68 7.71 7.73 7.86 7.90
8.03 8.24 8.45 8.56 8.69 8.72 8.84 8.92 9.19 9.32 9.61 9.71 9.79 10.40 10.40 10.48
10.57 10.73 10.77 11.31 11.32 11.89 12.03 12.07 12.08 12.22 12.52 12.67 12.82 12.90 13.14 14.17
14.44 15.56 16.03 16.14 16.14 17.14 17.20 17.29 18.19 18.39 18.43 18.46 18.84 20.36 20.48 20.66
22.25 22.54 24.61 25.31 25.72 25.98 26.16 26.20 26.25 26.81 27.28 27.51 27.65 27.81 28.01 28.82
29.28 29.38 29.81 30.59 30.66 31.96 32.49 32.69 33.49 35.25 35.49 35.52 35.64 35.76 36.65 37.21
37.32 38.09 39.10 39.19 40.31 40.76 41.31 46.26 46.34 46.38 47.12 119.15 120.53 126.37 126.81 130.70
130.87 130.94 130.94 131.07 131.10 131.13 131.21 131.21 131.21 131.50 131.74 131.80 131.85 131.86 131.97 132.09
132.14
```

| Group | Modes | From (THz) | To (THz) | Geometric mean (THz) | Share on H | Share on Si | Share on Sc | Share on Ti |
| --- | --- | --- | --- | --- | --- | --- | --- | --- |
| 1 | 24 | 0.88 | 3.34 | 2.23 | 0.91 | 0.01 | 0.04 | 0.03 |
| 2 | 73 | 3.58 | 7.55 | 5.36 | 0.69 | 0.07 | 0.11 | 0.12 |
| 3 | 45 | 7.68 | 17.29 | 10.98 | 0.55 | 0.26 | 0.04 | 0.15 |
| 4 | 51 | 18.19 | 47.12 | 29.69 | 0.99 | 0.00 | 0.01 | 0.01 |
| 5 | 22 | 119.15 | 132.14 | 129.87 | 1.00 | 0.00 | 0.00 | 0.00 |

At rest, on a 5×5×1 mesh of 13 distinct wave vectors, VASP gave the lines below. Each batch of displaced runs had its own run at rest, so n and P can differ in their last digits from those shown.

```
       N       E                     dE             d eps       ncg     rms          rms(c)
DAV:   1    -0.421174379317E+03   -0.42117E+03   -0.53993E+01  7920   0.189E+01    0.112E+01
DAV:   2    -0.480664562399E+03   -0.59490E+02   -0.15023E+02  8355   0.517E+01    0.524E+01
DAV:   3    -0.413845924264E+03    0.66819E+02   -0.33007E+02  7875   0.540E+01    0.124E+01
DAV:   4    -0.414581040870E+03   -0.73512E+00   -0.13066E+01  8130   0.125E+01    0.581E+00
DAV:   5    -0.414501979859E+03    0.79061E-01   -0.11991E+00  8190   0.513E+00    0.528E+00
DAV:   6    -0.413994684386E+03    0.50730E+00   -0.83052E-01  8565   0.366E+00    0.292E+00
DAV:   7    -0.413912104866E+03    0.82580E-01   -0.49950E-01  8400   0.285E+00    0.175E+00
DAV:   8    -0.413897196944E+03    0.14908E-01   -0.22504E-01  8370   0.198E+00    0.113E+00
DAV:   9    -0.413896456077E+03    0.74087E-03   -0.86763E-02  8475   0.128E+00    0.543E-01
DAV:  10    -0.413894947966E+03    0.15081E-02   -0.50498E-02  8415   0.895E-01    0.403E-01
DAV:  11    -0.413893566076E+03    0.13819E-02   -0.12356E-02  8250   0.562E-01    0.254E-01
DAV:  12    -0.413892940735E+03    0.62534E-03   -0.44402E-03  8250   0.305E-01    0.147E-01
DAV:  13    -0.413892377182E+03    0.56355E-03   -0.20597E-03  8295   0.228E-01    0.683E-02
DAV:  14    -0.413892320669E+03    0.56513E-04   -0.59723E-04  8235   0.130E-01    0.358E-02
DAV:  15    -0.413892279446E+03    0.41223E-04   -0.11861E-04  8145   0.669E-02    0.339E-02
DAV:  16    -0.413892231406E+03    0.48040E-04   -0.40296E-05  6615   0.454E-02    0.189E-02
DAV:  17    -0.413892195111E+03    0.36295E-04   -0.22716E-05  5805   0.312E-02    0.985E-03
DAV:  18    -0.413892179228E+03    0.15884E-04   -0.29762E-05  6390   0.269E-02    0.485E-03
DAV:  19    -0.413892178211E+03    0.10167E-05   -0.25055E-05  5535   0.205E-02
   1 F= -.41389218E+03 E0= -.41383424E+03  d E =-.115878E+00
 E-fermi :   2.1689
```

The root mean square force is 0.023 eV/Å. The levels within 0.45 eV of the Fermi level, measured from it, are:

```
Γ: −0.401 −0.319 −0.087 −0.022 0.143 0.185 0.268 0.297 0.360
(0, 0.2, 0): −0.260 −0.152 0.200 0.262 0.285 0.325
(0, 0.4, 0): −0.371 −0.061 0.014 0.174
(0.2, −0.4, 0): −0.399 −0.115 0.263 0.363
(0.2, −0.2, 0): −0.340 −0.060 0.052 0.203
(0.2, 0, 0): −0.260 −0.154 0.231 0.261 0.289 0.329
(0.2, 0.2, 0): 0.015 0.031 0.168 0.187 0.319
(0.2, 0.4, 0): −0.194 −0.032 0.212
(0.4, −0.4, 0): −0.301 −0.267 −0.005 0.185 0.278
(0.4, −0.2, 0): −0.397 −0.115 0.269 0.366
(0.4, 0, 0): −0.377 −0.058 0.017 0.178
(0.4, 0.2, 0): −0.192 −0.029 0.209
(0.4, 0.4, 0): −0.273 0.010 0.412
```

With Gaussians of 0.15 eV this mesh has n = 5.1711 states per eV and spin, and its pairs of different states have the weight P = 20.2042 per eV².

As an example of the elements, these are the sizes in meV of pattern 1's ΔH among the levels nearest the Fermi level at Γ, which lie at −0.087, −0.022, 0.143, 0.185, 0.268 and 0.297 eV:

```
Group 1
   0.30    0.02    0.15    0.06    1.62    0.04
   0.02    0.35    0.08    0.22    0.09    0.50
   0.15    0.08    0.05    0.34    0.12    0.06
   0.06    0.22    0.34    0.20    0.06    0.17
   1.62    0.09    0.12    0.06    0.85    0.04
   0.04    0.50    0.06    0.17    0.04    0.05
Group 2
   1.60    0.76    0.34    0.37    3.23    0.54
   0.76    1.50    0.58    0.29    1.42    0.87
   0.34    0.58    2.05    1.71    0.54    1.28
   0.37    0.29    1.71    0.30    0.59    0.48
   3.23    1.42    0.54    0.59    1.35    0.49
   0.54    0.87    1.28    0.48    0.49    0.00
Group 3
   4.15    0.72    0.08    1.50    1.40    0.11
   0.72    3.45    2.23    0.30    0.86    0.80
   0.08    2.23    5.51    1.70    0.24    2.22
   1.50    0.30    1.70    5.60    1.68    0.13
   1.40    0.86    0.24    1.68    4.17    1.56
   0.11    0.80    2.22    0.13    1.56    5.27
Group 4
   6.96    3.29    1.31    1.41    0.80    2.59
   3.29    3.84    0.18    0.26    0.13    0.45
   1.31    0.18    3.60    0.33    0.44    2.28
   1.41    0.26    0.33    2.80    1.42    5.29
   0.80    0.13    0.44    1.42    3.81    0.14
   2.59    0.45    2.28    5.29    0.14    2.82
Group 5
  56.36    0.33    0.26    1.56    5.48    0.53
   0.33   35.95    0.03    0.03    0.01    0.63
   0.26    0.03   34.75    0.52    3.83    0.41
   1.56    0.03    0.52   32.98    1.58    0.10
   5.48    0.01    3.83    1.58   58.91    2.24
   0.53    0.63    0.41    0.10    2.24   36.38
```

Pattern 1. VASP's last line for each group, forward and then reversed:

```
   1 F= -.41389188E+03 E0= -.41383389E+03  d E =-.115968E+00
   1 F= -.41389200E+03 E0= -.41383409E+03  d E =-.115816E+00
   1 F= -.41389087E+03 E0= -.41383278E+03  d E =-.116176E+00
   1 F= -.41389139E+03 E0= -.41383360E+03  d E =-.115588E+00
   1 F= -.41388779E+03 E0= -.41382990E+03  d E =-.115788E+00
   1 F= -.41388769E+03 E0= -.41382966E+03  d E =-.116067E+00
   1 F= -.41387612E+03 E0= -.41381767E+03  d E =-.116901E+00
   1 F= -.41387499E+03 E0= -.41381754E+03  d E =-.114904E+00
   1 F= -.41317503E+03 E0= -.41311830E+03  d E =-.113463E+00
   1 F= -.41303430E+03 E0= -.41297521E+03  d E =-.118177E+00
```

| Group | A² (meV) | DFT's work (meV) | S (meV²/eV²) | D (meV²) | Mean square (meV²) | Its λ |
| --- | --- | --- | --- | --- | --- | --- |
| 1 | 0.0118 | 0.56 | 1.314 | 0.126 | 0.080 | 0.0167 |
| 2 | 0.0362 | 2.22 | 27.461 | 1.244 | 1.331 | 0.1983 |
| 3 | 0.2415 | 9.13 | 81.381 | 2.804 | 3.729 | 0.0927 |
| 4 | 0.6318 | 33.23 | 88.306 | 5.411 | 4.625 | 0.0362 |
| 5 | 71.8680 | 1599.78 | 169.609 | 32.089 | 14.186 | 0.0010 |

Pattern 2. VASP's last line for each group, forward and then reversed:

```
   1 F= -.41389198E+03 E0= -.41383407E+03  d E =-.115815E+00
   1 F= -.41389196E+03 E0= -.41383400E+03  d E =-.115922E+00
   1 F= -.41389085E+03 E0= -.41383302E+03  d E =-.115647E+00
   1 F= -.41389174E+03 E0= -.41383369E+03  d E =-.116096E+00
   1 F= -.41388768E+03 E0= -.41383000E+03  d E =-.115364E+00
   1 F= -.41388719E+03 E0= -.41382893E+03  d E =-.116517E+00
   1 F= -.41387570E+03 E0= -.41381721E+03  d E =-.116977E+00
   1 F= -.41387582E+03 E0= -.41381828E+03  d E =-.115080E+00
   1 F= -.41337186E+03 E0= -.41331260E+03  d E =-.118529E+00
   1 F= -.41334100E+03 E0= -.41328442E+03  d E =-.113149E+00
```

| Group | A² (meV) | DFT's work (meV) | S (meV²/eV²) | D (meV²) | Mean square (meV²) | Its λ |
| --- | --- | --- | --- | --- | --- | --- |
| 1 | 0.0135 | 0.60 | 5.904 | 0.192 | 0.268 | 0.0488 |
| 2 | 0.0277 | 2.01 | 30.042 | 0.549 | 1.258 | 0.2442 |
| 3 | 0.2582 | 10.01 | 107.248 | 5.825 | 5.434 | 0.1265 |
| 4 | 0.6362 | 32.86 | 126.933 | 7.401 | 6.556 | 0.0509 |
| 5 | 49.0731 | 1084.23 | 138.963 | 18.937 | 9.826 | 0.0010 |

Pattern 3. VASP's last line for each group, forward and then reversed:

```
   1 F= -.41389211E+03 E0= -.41383416E+03  d E =-.115895E+00
   1 F= -.41389210E+03 E0= -.41383417E+03  d E =-.115874E+00
   1 F= -.41389080E+03 E0= -.41383270E+03  d E =-.116197E+00
   1 F= -.41389084E+03 E0= -.41383306E+03  d E =-.115572E+00
   1 F= -.41388902E+03 E0= -.41383127E+03  d E =-.115504E+00
   1 F= -.41388880E+03 E0= -.41383063E+03  d E =-.116330E+00
   1 F= -.41387598E+03 E0= -.41381738E+03  d E =-.117202E+00
   1 F= -.41387434E+03 E0= -.41381700E+03  d E =-.114678E+00
   1 F= -.41315252E+03 E0= -.41309360E+03  d E =-.117849E+00
   1 F= -.41327392E+03 E0= -.41321700E+03  d E =-.113834E+00
```

| Group | A² (meV) | DFT's work (meV) | S (meV²/eV²) | D (meV²) | Mean square (meV²) | Its λ |
| --- | --- | --- | --- | --- | --- | --- |
| 1 | 0.0050 | 0.28 | 0.810 | 0.031 | 0.038 | 0.0186 |
| 2 | 0.0429 | 3.05 | 19.424 | 1.060 | 0.985 | 0.1239 |
| 3 | 0.1785 | 6.56 | 69.299 | 1.226 | 2.891 | 0.0973 |
| 4 | 0.6549 | 34.02 | 107.465 | 11.501 | 6.830 | 0.0515 |
| 5 | 62.0436 | 1376.35 | 141.354 | 25.637 | 11.553 | 0.0009 |

Here N = 2 × 2.5211 = 5.0423 per eV, which is kept at every width. Averaged over the patterns:

| Group | r | Frequency times √r (THz) | λ at 0.05 eV | λ at 0.1 eV | λ at 0.15 eV | λ at 0.2 eV | λ at 0.3 eV |
| --- | --- | --- | --- | --- | --- | --- | --- |
| 1 | 2.048 | 3.19 | 0.0373 | 0.0310 | 0.0280 | 0.0256 | 0.0239 |
| 2 | 0.936 | 5.19 | 0.1721 | 0.1885 | 0.1888 | 0.1870 | 0.1807 |
| 3 | 0.839 | 10.06 | 0.0890 | 0.0981 | 0.1055 | 0.1102 | 0.1131 |
| 4 | 1.021 | 30.00 | 0.0241 | 0.0367 | 0.0462 | 0.0507 | 0.0522 |
| 5 | 1.008 | 130.40 | 0.0006 | 0.0009 | 0.0010 | 0.0009 | 0.0008 |
| Sum |  |  | 0.3231 | 0.3552 | 0.3695 | 0.3744 | 0.3707 |

### The coupling and the temperature

| Gaussians' width (eV) | States per eV and atom at the Fermi level | λ in 152 atoms, at a fixed density of states | λ in 76 atoms, at a fixed density of states |
| --- | --- | --- | --- |
| 0.05 | 0.1327 | 0.339 | 0.323 |
| 0.1 | 0.1351 | 0.406 | 0.355 |
| 0.15 | 0.1368 | 0.416 | 0.369 |
| 0.2 | 0.1373 | 0.412 | 0.374 |
| 0.3 | 0.1355 | 0.407 | 0.371 |

The main supercell's patterns give 0.417, 0.512 and 0.318 at 0.15 eV, and their mean is λ = 0.416. Each group's standard deviation over the patterns, as a share of its mean and pooled over the supercells, is 0.55, 0.39, 0.23, 0.13 and 0.05. Times its part of λ and over √3, these give 0.0036, 0.0463, 0.0205, 0.0034 and 0.0000, which in quadrature are the sampling error. The other errors are the difference from the smaller supercell, the average's largest change over the widths at which its mesh keeps half its density of states, and the density of states' error, given above:

| Sampling | Difference from the smaller cell, its sampling included | Gaussians' width in the average | In the density of states | In quadrature |
| --- | --- | --- | --- | --- |
| 0.051 | 0.046 | 0.077 | 0.000 | 0.103 |

At 47.99 K for each THz the groups' frequencies are 156, 227, 435, 1410 and 6241 K. Weighted by their parts of λ, their logarithmic mean is ω_log = 349 K and their root mean square is ω₂ = 661 K.

Allen and Dynes's formula is Tc = f₁ f₂ (ω_log/1.2) exp[−1.04 (1 + λ)/(λ − μ* (1 + 0.62 λ))], with f₁ = [1 + (λ/(2.46 (1 + 3.8 μ*)))^(3/2)]^(1/3) and f₂ = 1 + (ω₂/ω_log − 1) λ²/(λ² + (1.82 (1 + 6.3 μ*) ω₂/ω_log)²). It is zero where the denominator isn't positive. For μ* = 0.1 the denominator is 0.290, f₁ = 1.014 and f₂ = 1.005. In K, at λ and at the two ends of its bar:

| Coulomb repulsion μ*, a setting | At λ = 0.42 | At λ = 0.31 | At λ = 0.52 |
| --- | --- | --- | --- |
| 0 | 8.7 | 3.8 | 14.6 |
| 0.1 | 1.9 | 0.25 | 5.0 |
| 0.13 | 0.86 | 0.05 | 3.2 |
| 0.16 | 0.31 | under 0.01 | 1.8 |

The electrons' heat capacity is γT, with γ = (π²k²/3) × 0.1327 per eV and atom × (1 + λ) = 0.443 mJ/K² for a mole of atoms.

The density's relative error, 0.000, moves both factors, and λ's other errors come to 0.103, so γ's bar is 0.313 × √(0.103² + [0.000 × (1 + 2λ)]²) = 0.032 mJ/K². The smaller supercell has ω_log = 364 K.

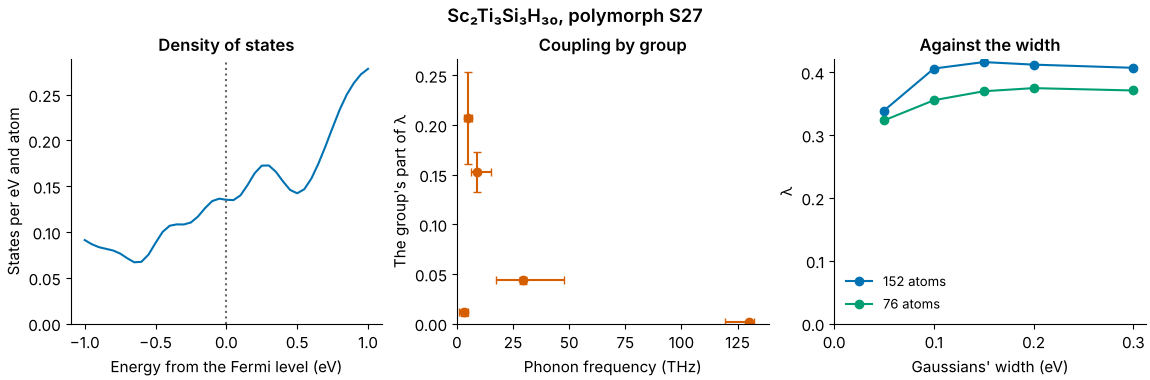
The density of states of both spins, with Gaussians of 0.1 eV (left). Each group of phonons' part of the coupling λ in the main supercell, with its range of frequencies and its sampling error (middle). The whole of λ against the width of the Gaussians that stand for the Fermi surface, at a fixed density of states (right).

### Limits

The main supercell holds 4 of the phonons' wave vectors, and the smaller one 2. In the smaller one, pairs of different states have 76% of the weight, against 86% in the main one, and the states' own shifts stand in for the rest.

The Coulomb repulsion μ* wasn't calculated, so the temperature is given for several settings, and always with the same mean phonon.

Every mode takes its group's mean correction to the stiffness, though the coupling itself softens the modes that couple most. Using the mean therefore tends to underestimate λ, which no bar covers.

The theory is isotropic and harmonic. Spin polarisation, spin fluctuations and spin–orbit coupling are left out, and no bar covers those or the functional's error.

Relaxed in PET-MAD the atoms moved by up to 0.28 Å, so its curvatures were taken at DFT's positions.

Modes that are imaginary or under 0.25 THz in PET-MAD, which need not be so in DFT, are left out: 19 of the supercell's 453.

### Wall time and hardware

Phonons by finite displacements in PET-MAD, supercells of 152 and 76 atoms: 194 s of wall time on 16 virtual x86-64 CPUs (AMD EPYC), loading included
VASP, r²SCAN+rVV10, 38 atoms on 150 wave vectors: 332 s of wall time on 60 virtual x86-64 CPUs
VASP, r²SCAN+rVV10, displaced supercell of 152 atoms on 5 wave vectors: a median of 446 s of wall time each over 30 runs, on 60 virtual x86-64 CPUs
VASP, r²SCAN+rVV10, displaced supercell of 76 atoms on 13 wave vectors: a median of 236 s of wall time each over 30 runs, on 60 virtual x86-64 CPUs

## Field gradients at the nuclei of Sc2Ti3Si3H30, polymorph S27

A nucleus with a spin above 1/2 isn't spherical, so its energy depends on its direction in the gradient of the electric field at its site. That gradient is a traceless tensor, zero at a cubic site, and comes mostly from the atom's own p and d electrons close to the nucleus. It is therefore a sensitive mark of how a site is bonded. Its principal values are ordered so that |Vxx| ≤ |Vyy| ≤ |Vzz|, and it is described by Vzz and the asymmetry η = |Vxx − Vyy|/|Vzz|. The sign of Vzz means little where η is near 1.

VASP finds the tensor from the all-electron density that the PAW method rebuilds inside each atom. The structures are held as they were relaxed in r²SCAN+rVV10, and the dispersion term, which hardly touches the density, is left out here. Each run is made in r²SCAN and again in LAK, a meta-GGA of another design, and the difference is the error bar. Each functional has its own zero of total energy, so the two energies can't be compared. The bar shows how far a value hangs on the functional, and leaves out the error of the structure, vibrations and spin–orbit coupling. Like atoms' values are averaged. A gradient under 0.005×10²¹ V/m² is within the numerical noise, and gets no η or coupling.

The coupling C_Q = eQVzz/h sets the levels of H = h C_Q [3Iz² − I(I + 1) + η(Ix² − Iy²)]/(4I(2I − 1)), whose transitions in no magnetic field are the lines of quadrupole resonance. Nuclear constants, which are inputs: ²H, spin 1, Q = 2.858 mb; ⁴⁵Sc, spin 7/2, Q = -220 mb; ⁴⁹Ti, spin 7/2, Q = 247 mb. The usual NMR nuclei of Si have no quadrupole moment, so their gradients split no NMR line.

Polymorph S27 has the space group P1 and 38 atoms in its cell. Taken as metals: Sc2Ti3Si3H30, ScH3, TiSi2, TiH2.

For reference, H2, ScH3, TiSi2 and TiH2 are relaxed in the same way and put through the same calculation. They made up the lowest mixture of competing phases at 0 K in the learned potential of the structure search. DFT may favour another mixture, so a sample that split could hold other phases, with other spectra.

### Sc2Ti3Si3H30, polymorph S27

Within 0.02 Å its space group is P1, and its cell of 38 atoms has these vectors in Å, which fix x, y and z: a₁ = (3.3556, 0.0000, 0.0023); a₂ = (0.0022, 4.8737, 0.0102); a₃ = (0.7535, 0.4499, 26.2989). Each atom's number in VASP's tables for this cell (a supercell has its own), its site and its fractional coordinates are:

```
  1 H1    0.13374 0.01581 0.57065
  2 H2    0.82492 0.44953 0.63017
  3 H3    0.84535 0.44442 0.75119
  4 H4    0.73014 0.42316 0.86441
  5 H5    0.16646 0.96161 0.05564
  6 H6    0.71677 0.01920 0.93677
  7 H7    0.95535 0.55791 0.61834
  8 H8    0.15844 0.92824 0.80411
  9 H9    0.59918 0.94340 0.43957
 10 H10   0.46424 0.51341 0.52187
 11 H11   0.12217 0.20006 0.33839
 12 H12   0.57601 0.47921 0.07525
 13 H13   0.09712 0.69907 0.44923
 14 H14   0.15591 0.95070 0.02744
 15 H15   0.66081 0.01136 0.16701
 16 H16   0.69427 0.51203 0.52207
 17 H17   0.46473 0.94328 0.67348
 18 H18   0.28080 0.03522 0.81605
 19 H19   0.85124 0.92283 0.92294
 20 H20   0.20867 0.41035 0.97582
 21 H21   0.60041 0.53336 0.85409
 22 H22   0.33647 0.04979 0.68553
 23 H23   0.94717 0.53887 0.73247
 24 H24   0.79261 0.43541 0.07549
 25 H25   0.11581 0.99961 0.54265
 26 H26   0.09736 0.26078 0.44858
 27 H27   0.16847 0.69155 0.14228
 28 H28   0.61242 0.20431 0.38204
 29 H29   0.35477 0.51718 0.96709
 30 H30   0.16589 0.21643 0.13988
 31 Si1   0.63979 0.73647 0.26056
 32 Si2   0.14400 0.41270 0.24268
 33 Si3   0.62021 0.71113 0.34824
 34 Sc1   0.66264 0.44419 0.16136
 35 Sc2   0.59948 0.48802 0.43942
 36 Ti1   0.15428 0.95082 0.19601
 37 Ti2   0.62899 0.20804 0.30828
 38 Ti3   0.10817 0.98533 0.40002
```

| Site | Atoms in the cell | Neighbours (within 1.2 times either atom's nearest, as they are or scaled by covalent radii, with no atom but hydrogen between; a cation among anions lists only those) |
| --- | --- | --- |
| H1 | 1 | 1 H at 0.75 Å |
| H2 | 1 | 1 H at 0.74 Å |
| H3 | 1 | 1 H at 0.74 Å |
| H4 | 1 | 1 H at 0.74 Å |
| H5 | 1 | 1 H at 0.75 Å |
| H6 | 1 | 1 H at 0.74 Å |
| H7 | 1 | 1 H at 0.74 Å |
| H8 | 1 | 1 H at 0.74 Å |
| H9 | 1 | 5 H at 1.96–2.30 Å; 2 Ti at 1.98 Å; 1 Sc at 2.22 Å; 1 Si at 2.68 Å |
| H10 | 1 | 1 H at 0.77 Å; 1 Sc at 2.21 Å |
| H11 | 1 | 3 Ti at 1.86–1.91 Å; 2 H at 2.03 Å; 1 Si at 2.70 Å |
| H12 | 1 | 1 H at 0.76 Å; 1 Sc at 2.30 Å |
| H13 | 1 | 1 Ti at 1.88 Å; 2 Sc at 1.99 Å; 3 H at 2.07–2.14 Å |
| H14 | 1 | 1 H at 0.75 Å |
| H15 | 1 | 2 Ti at 1.86 Å; 2 H at 2.07–2.08 Å; 1 Sc at 2.11 Å |
| H16 | 1 | 1 H at 0.77 Å; 1 Sc at 2.21 Å |
| H17 | 1 | 1 H at 0.74 Å |
| H18 | 1 | 1 H at 0.74 Å |
| H19 | 1 | 1 H at 0.74 Å |
| H20 | 1 | 1 H at 0.74 Å |
| H21 | 1 | 1 H at 0.74 Å |
| H22 | 1 | 1 H at 0.74 Å |
| H23 | 1 | 1 H at 0.74 Å |
| H24 | 1 | 1 H at 0.76 Å; 1 Sc at 2.29 Å |
| H25 | 1 | 1 H at 0.75 Å |
| H26 | 1 | 1 Ti at 1.87 Å; 2 Sc at 2.02 Å; 3 H at 2.14–2.30 Å |
| H27 | 1 | 1 Ti at 1.91 Å; 2 Sc at 2.12–2.12 Å; 1 H at 2.32 Å |
| H28 | 1 | 3 Ti at 1.94–2.04 Å; 3 H at 1.96–2.03 Å; 1 Sc at 2.07 Å; 2 Si at 2.58–2.61 Å |
| H29 | 1 | 1 H at 0.74 Å |
| H30 | 1 | 1 Ti at 1.94 Å; 3 H at 2.07–2.32 Å; 2 Sc at 2.09–2.10 Å |
| Si1 | 1 | 3 Si at 2.31–2.36 Å; 4 Ti at 2.59–2.84 Å; 1 Sc at 3.00 Å |
| Si2 | 1 | 1 H at 2.70 Å |
| Si3 | 1 | 3 H at 2.58–2.68 Å |
| Sc1 | 1 | 7 H at 2.09–2.30 Å |
| Sc2 | 1 | 8 H at 1.99–2.22 Å |
| Ti1 | 1 | 4 H at 1.86–1.94 Å |
| Ti2 | 1 | 3 H at 1.86–1.94 Å |
| Ti3 | 1 | 7 H at 1.87–2.04 Å |

The main run is in r²SCAN, on a 12×9×2 mesh of k-points. Its settings, its last cycles and its gradients are:

```
ENCUT = 600
LASPH = True
EDIFF = 7.6e-06
ISMEAR = 0
SIGMA = 0.1
METAGGA = R2SCAN
LEFG = True

       N       E                     dE             d eps       ncg     rms          rms(c)
DAV:  13    -0.209737066842E+03    0.16715E-04   -0.86433E-05 26808   0.524E-02    0.120E-02
DAV:  14    -0.209737038102E+03    0.28739E-04   -0.23731E-05 25640   0.452E-02    0.684E-03
DAV:  15    -0.209737036681E+03    0.14218E-05   -0.41331E-05 24768   0.366E-02
   1 F= -.20973704E+03 E0= -.20972556E+03  d E =-.229547E-01

Electric field gradients (V/A^2)
---------------------------------------------------------------------
 ion       V_xx      V_yy      V_zz      V_xy      V_xz      V_yz
---------------------------------------------------------------------
   1     -15.463   -15.155    30.618     0.645     5.111     5.681
   2      -0.046     7.747    -7.702    19.526   -11.599   -14.125
   3      -6.747     1.768     4.979    12.995   -14.108   -19.407
   4       1.020     8.702    -9.722   -20.614    10.492   -12.547
   5     -15.224   -14.920    30.144     0.277     3.524     4.117
   6       0.831     3.664    -4.495   -18.227   -13.997    15.111
   7      -0.055     7.783    -7.729    19.585   -11.589   -14.070
   8      -0.723     8.153    -7.430    19.274    11.578    14.461
   9       3.181    -1.470    -1.711     0.001    -0.003    -1.074
  10      25.284   -14.459   -10.825    -0.227     0.479     0.306
  11       6.157    -7.016     0.859     0.004    -0.005    -3.346
  12      24.890   -12.293   -12.597   -11.881     0.015     0.035
  13       2.668     1.492    -4.160     0.002     0.005    -3.438
  14     -15.738   -15.485    31.223     0.281     3.564     4.090
  15       7.067    -2.835    -4.231     0.002    -0.003    -1.849
  16      25.319   -14.406   -10.913    -0.464     0.087     0.311
  17      -0.643     7.920    -7.277   -19.245   -11.692    14.547
  18      -0.730     8.139    -7.408    19.280    11.584    14.506
  19       0.855     3.654    -4.508   -18.264   -14.012    15.094
  20       4.352     7.234   -11.586    21.840    -9.651   -10.265
  21       1.021     8.677    -9.698   -20.590    10.494   -12.565
  22      -0.623     7.930    -7.306   -19.248   -11.693    14.513
  23      -6.761     1.783     4.978    12.959   -14.086   -19.391
  24      24.829   -12.323   -12.506   -11.850     0.594    -0.232
  25     -15.064   -14.749    29.813     0.642     5.039     5.687
  26       1.616     1.614    -3.231    -0.005     0.012     3.524
  27       0.307     1.123    -1.431    -0.068     0.022     3.050
  28      -0.874    -2.359     3.232    -0.012     0.003     1.339
  29       4.354     7.212   -11.566    21.774    -9.619   -10.289
  30       0.883     0.430    -1.313    -0.065    -0.009    -2.459
  31       4.837    -2.430    -2.408     0.040     0.074     6.704
  32       7.428    10.638   -18.066     0.056     0.052    -0.440
  33      23.495   -16.539    -6.956    -0.016    -0.043     1.814
  34     -35.476   -13.563    49.039     1.379     0.114     1.914
  35     -44.615    -1.625    46.240     0.184    -0.038     4.516
  36      -4.667   -16.557    21.224    -0.186    -0.025    12.132
  37      -2.767    -5.376     8.143    -0.063     0.066    24.634
  38      22.040   -24.791     2.751     0.095    -0.011   -26.582
```

For an error bar it is repeated in LAK, on a 12×9×2 mesh of k-points. Its settings, its last cycles and its gradients are:

```
ENCUT = 600
LASPH = True
EDIFF = 7.6e-06
ISMEAR = 0
SIGMA = 0.1
METAGGA = LAK
LEFG = True

       N       E                     dE             d eps       ncg     rms          rms(c)
DAV:  14    -0.141286092465E+03    0.92740E-05   -0.17483E-05 24056   0.383E-02    0.877E-03
DAV:  15    -0.141286083851E+03    0.86142E-05   -0.13949E-05 23592   0.383E-02    0.275E-03
DAV:  16    -0.141286084673E+03   -0.82183E-06   -0.19244E-05 23776   0.270E-02
   1 F= -.14128608E+03 E0= -.14127537E+03  d E =-.214286E-01

Electric field gradients (V/A^2)
---------------------------------------------------------------------
 ion       V_xx      V_yy      V_zz      V_xy      V_xz      V_yz
---------------------------------------------------------------------
   1     -15.628   -15.344    30.972     0.654     5.169     5.749
   2      -0.052     7.836    -7.785    19.755   -11.732   -14.288
   3      -6.819     1.783     5.035    13.118   -14.255   -19.624
   4       1.036     8.801    -9.837   -20.845    10.610   -12.691
   5     -15.359   -15.063    30.422     0.279     3.559     4.159
   6       0.841     3.710    -4.551   -18.431   -14.149    15.281
   7      -0.056     7.872    -7.816    19.802   -11.704   -14.234
   8      -0.720     8.237    -7.517    19.481    11.702    14.616
   9       3.395    -1.606    -1.789     0.002    -0.000    -1.099
  10      25.349   -14.528   -10.821    -0.223     0.502     0.303
  11       6.514    -7.343     0.829     0.004    -0.005    -3.448
  12      25.050   -12.410   -12.640   -11.969     0.014     0.041
  13       2.723     1.581    -4.304     0.002     0.005    -3.558
  14     -15.910   -15.675    31.585     0.287     3.611     4.145
  15       7.460    -3.075    -4.386     0.002    -0.003    -1.827
  16      25.379   -14.487   -10.892    -0.470     0.066     0.311
  17      -0.645     8.000    -7.355   -19.456   -11.811    14.698
  18      -0.730     8.217    -7.487    19.489    11.703    14.663
  19       0.866     3.702    -4.568   -18.478   -14.169    15.261
  20       4.413     7.312   -11.726    22.093    -9.765   -10.386
  21       1.033     8.776    -9.809   -20.824    10.609   -12.699
  22      -0.626     8.012    -7.387   -19.459   -11.814    14.673
  23      -6.837     1.802     5.034    13.099   -14.229   -19.594
  24      24.986   -12.434   -12.552   -11.926     0.602    -0.247
  25     -15.239   -14.918    30.158     0.650     5.095     5.762
  26       1.592     1.739    -3.331    -0.005     0.013     3.700
  27       0.245     1.232    -1.477    -0.071     0.026     3.210
  28      -0.760    -2.601     3.360    -0.014     0.003     1.406
  29       4.399     7.295   -11.694    22.029    -9.726   -10.405
  30       0.841     0.498    -1.339    -0.070    -0.013    -2.558
  31       4.310    -1.827    -2.483     0.043     0.073     6.373
  32       8.598    11.480   -20.078     0.056     0.055    -1.440
  33      24.191   -16.561    -7.629    -0.015    -0.047     1.650
  34     -36.911   -12.756    49.667     1.405     0.136     1.671
  35     -45.113    -1.145    46.258     0.181    -0.014     4.875
  36      -4.774   -16.937    21.711    -0.178    -0.032    11.573
  37      -2.136    -5.690     7.827    -0.074     0.068    24.395
  38      21.612   -23.896     2.284     0.095    -0.038   -27.821
```

At Ti3, atom 38 of the table, the tensor's principal values are 18.92, 22.04 and -40.96 V/Å². As 1 V/Å² is 10²⁰ V/m², Vzz = -4.096×10²¹ V/m², and η = |1.892 − (2.204)|/4.096 = 0.08. Its coupling is C_Q = eQVzz/h = 0.02418 × (247) × (-4.096) = -24.462 MHz.

| Site | Atoms | Vzz (10²¹ V/m²) | η |
| --- | --- | --- | --- |
| H1 | 1 | +3.187 ± 0.037 | 0.01 ± <0.01 |
| H2 | 1 | +3.214 ± 0.037 | 0.00 ± <0.01 |
| H3 | 1 | +3.227 ± 0.034 | 0.00 ± <0.01 |
| H4 | 1 | +3.221 ± 0.036 | 0.00 ± <0.01 |
| H5 | 1 | +3.079 ± 0.029 | 0.01 ± <0.01 |
| H6 | 1 | +3.212 ± 0.036 | 0.00 ± <0.01 |
| H7 | 1 | +3.217 ± 0.036 | 0.00 ± <0.01 |
| H8 | 1 | +3.216 ± 0.035 | 0.00 ± <0.01 |
| H9 | 1 | +0.318 ± 0.021 | 0.68 ± 0.03 |
| H10 | 1 | +2.529 ± 0.007 | 0.15 ± <0.01 |
| H11 | 1 | -0.825 ± 0.036 | 0.49 ± 0.02 |
| H12 | 1 | +2.836 ± 0.019 | 0.11 ± <0.01 |
| H13 | 1 | -0.578 ± 0.019 | 0.08 ± 0.01 |
| H14 | 1 | +3.185 ± 0.037 | 0.01 ± <0.01 |
| H15 | 1 | +0.707 ± 0.039 | 0.56 ± 0.04 |
| H16 | 1 | +2.532 ± 0.006 | 0.14 ± <0.01 |
| H17 | 1 | +3.218 ± 0.034 | 0.00 ± <0.01 |
| H18 | 1 | +3.219 ± 0.034 | 0.00 ± <0.01 |
| H19 | 1 | +3.214 ± 0.037 | 0.00 ± <0.01 |
| H20 | 1 | +3.221 ± 0.038 | 0.00 ± <0.01 |
| H21 | 1 | +3.219 ± 0.036 | 0.00 ± <0.01 |
| H22 | 1 | +3.217 ± 0.035 | 0.00 ± <0.01 |
| H23 | 1 | +3.223 ± 0.034 | 0.00 ± <0.01 |
| H24 | 1 | +2.830 ± 0.018 | 0.12 ± <0.01 |
| H25 | 1 | +3.109 ± 0.036 | 0.01 ± <0.01 |
| H26 | 1 | -0.508 ± 0.020 | 0.36 ± 0.03 |
| H27 | 1 | -0.346 ± 0.015 | 0.82 ± 0.04 |
| H28 | 1 | +0.354 ± 0.014 | 0.51 ± 0.08 |
| H29 | 1 | +3.214 ± 0.037 | 0.00 ± <0.01 |
| H30 | 1 | -0.305 ± 0.009 | 0.42 ± 0.04 |
| Si1 | 1 | -0.912 ± 0.059 | 0.06 ± 0.04 |
| Si2 | 1 | -1.807 ± 0.207 | 0.18 ± 0.03 |
| Si3 | 1 | +2.350 ± 0.070 | 0.44 ± 0.04 |
| Sc1 | 1 | +4.910 ± 0.061 | 0.45 ± 0.04 |
| Sc2 | 1 | +4.666 ± 0.009 | 0.91 ± 0.02 |
| Ti1 | 1 | +2.478 ± 0.013 | 0.62 ± 0.01 |
| Ti2 | 1 | +2.693 ± 0.055 | 0.79 ± 0.04 |
| Ti3 | 1 | -4.096 ± 0.060 | 0.08 ± 0.04 |

| Site | Nucleus | C_Q (MHz) | Lines with no applied or hyperfine field (MHz) |
| --- | --- | --- | --- |
| H1 | ²H | +0.220 ± 0.003 | 0.165, 0.166 |
| H2 | ²H | +0.222 ± 0.003 | 0.167, 0.167 |
| H3 | ²H | +0.223 ± 0.002 | 0.167, 0.167 |
| H4 | ²H | +0.223 ± 0.003 | 0.167, 0.167 |
| H5 | ²H | +0.213 ± 0.002 | 0.159, 0.160 |
| H6 | ²H | +0.222 ± 0.002 | 0.166, 0.167 |
| H7 | ²H | +0.222 ± 0.002 | 0.167, 0.167 |
| H8 | ²H | +0.222 ± 0.002 | 0.167, 0.167 |
| H9 | ²H | +0.022 ± 0.001 | 0.013, 0.020 |
| H10 | ²H | +0.175 ± <0.001 | 0.125, 0.137 |
| H11 | ²H | -0.057 ± 0.002 | 0.036, 0.050 |
| H12 | ²H | +0.196 ± 0.001 | 0.142, 0.152 |
| H13 | ²H | -0.040 ± 0.001 | 0.029, 0.031 |
| H14 | ²H | +0.220 ± 0.003 | 0.165, 0.165 |
| H15 | ²H | +0.049 ± 0.003 | 0.030, 0.043 |
| H16 | ²H | +0.175 ± <0.001 | 0.125, 0.137 |
| H17 | ²H | +0.222 ± 0.002 | 0.167, 0.167 |
| H18 | ²H | +0.222 ± 0.002 | 0.167, 0.167 |
| H19 | ²H | +0.222 ± 0.003 | 0.167, 0.167 |
| H20 | ²H | +0.223 ± 0.003 | 0.167, 0.167 |
| H21 | ²H | +0.222 ± 0.002 | 0.167, 0.167 |
| H22 | ²H | +0.222 ± 0.002 | 0.167, 0.167 |
| H23 | ²H | +0.223 ± 0.002 | 0.167, 0.167 |
| H24 | ²H | +0.196 ± 0.001 | 0.141, 0.152 |
| H25 | ²H | +0.215 ± 0.002 | 0.161, 0.161 |
| H26 | ²H | -0.035 ± 0.001 | 0.023, 0.030 |
| H27 | ²H | -0.024 ± 0.001 | 0.013, 0.023 |
| H28 | ²H | +0.024 ± 0.001 | 0.015, 0.021 |
| H29 | ²H | +0.222 ± 0.003 | 0.166, 0.167 |
| H30 | ²H | -0.021 ± 0.001 | 0.014, 0.018 |
| Sc1 | ⁴⁵Sc | -26.12 ± 0.33 | 2.90, 3.48, 5.48 |
| Sc2 | ⁴⁵Sc | -24.82 ± 0.05 | 4.44, 3.28, 4.84 |
| Ti1 | ⁴⁹Ti | +14.80 ± 0.08 | 2.02, 1.93, 3.04 |
| Ti2 | ⁴⁹Ti | +16.08 ± 0.33 | 2.60, 2.09, 3.21 |
| Ti3 | ⁴⁹Ti | -24.46 ± 0.36 | 1.78, 3.48, 5.24 |

### H2, a competing phase

Within 0.02 Å its space group is P21/c, and its cell of 4 atoms has these vectors in Å, which fix x, y and z: a₁ = (3.2272, -0.0130, -0.0031); a₂ = (0.1161, 3.2261, -0.0007); a₃ = (0.0071, 0.0013, 4.5559). Each atom's number in VASP's tables for this cell (a supercell has its own), its site and its fractional coordinates are:

```
  1 H1    0.93655 0.06093 0.93668
  2 H1    0.43520 0.56278 0.55348
  3 H1    0.55932 0.45768 0.43590
  4 H1    0.06048 0.95580 0.05427
```

| Site | Atoms in the cell | Neighbours (within 1.2 times either atom's nearest, as they are or scaled by covalent radii, with no atom but hydrogen between; a cation among anions lists only those) |
| --- | --- | --- |
| H1 | 4 | 1 H at 0.74 Å |

The main run is in r²SCAN, on a 7×7×5 mesh of k-points. Its settings, its last cycles and its gradients are:

```
ENCUT = 600
LASPH = True
EDIFF = 8e-07
ISMEAR = 0
SIGMA = 0.03
METAGGA = R2SCAN
LEFG = True

       N       E                     dE             d eps       ncg     rms          rms(c)
DAV:   3    -0.138047596977E+02   -0.12770E-03   -0.16709E-04  2510   0.119E-01    0.636E-03
DAV:   4    -0.138047630938E+02   -0.33960E-05   -0.39459E-06  3024   0.165E-02    0.245E-03
DAV:   5    -0.138047631365E+02   -0.42709E-07   -0.93878E-07  2574   0.739E-03
   1 F= -.13804763E+02 E0= -.13804763E+02  d E =-.371918E-17

Electric field gradients (V/A^2)
---------------------------------------------------------------------
 ion       V_xx      V_yy      V_zz      V_xy      V_xz      V_yz
---------------------------------------------------------------------
   1      -2.932    -5.978     8.910   -11.545    18.071   -15.839
   2      -3.000    -5.965     8.965   -11.522   -18.044    15.869
   3      -3.000    -5.968     8.968   -11.522   -18.045    15.870
   4      -2.930    -5.978     8.908   -11.544    18.069   -15.837
```

For an error bar it is repeated in LAK, on a 7×7×5 mesh of k-points. Its settings, its last cycles and its gradients are:

```
ENCUT = 600
LASPH = True
EDIFF = 8e-07
ISMEAR = 0
SIGMA = 0.03
METAGGA = LAK
LEFG = True

       N       E                     dE             d eps       ncg     rms          rms(c)
DAV:   4    -0.139444045754E+02   -0.34385E-05   -0.14464E-05  2544   0.314E-02    0.586E-03
DAV:   5    -0.139444006888E+02    0.38866E-05   -0.73626E-06  2574   0.202E-02    0.875E-04
DAV:   6    -0.139444006021E+02    0.86681E-07   -0.23136E-07  2714   0.303E-03
   1 F= -.13944401E+02 E0= -.13944401E+02  d E =-.750839E-11

Electric field gradients (V/A^2)
---------------------------------------------------------------------
 ion       V_xx      V_yy      V_zz      V_xy      V_xz      V_yz
---------------------------------------------------------------------
   1      -2.960    -6.044     9.004   -11.673    18.286   -16.023
   2      -3.029    -6.034     9.063   -11.650   -18.255    16.053
   3      -3.028    -6.042     9.070   -11.650   -18.258    16.056
   4      -2.959    -6.050     9.008   -11.672    18.284   -16.021
```

At H1, atom 1 of the table, the tensor's principal values are -16.00, -16.10 and 32.10 V/Å². As 1 V/Å² is 10²⁰ V/m², Vzz = 3.210×10²¹ V/m², and η = |-1.600 − (-1.610)|/3.210 = 0.00. Its coupling is C_Q = eQVzz/h = 0.02418 × (2.858) × (3.210) = 0.222 MHz.

| Site | Atoms | Vzz (10²¹ V/m²) | η |
| --- | --- | --- | --- |
| H1 | 4 | +3.210 ± 0.037 | 0.00 ± <0.01 |

| Site | Nucleus | C_Q (MHz) | Lines with no applied or hyperfine field (MHz) |
| --- | --- | --- | --- |
| H1 | ²H | +0.222 ± 0.003 | 0.166, 0.167 |

### ScH3, a competing phase

Within 0.02 Å its space group is P63cm, and its cell of 24 atoms has these vectors in Å, which fix x, y and z: a₁ = (5.7773, 0.0000, 0.0000); a₂ = (-2.8886, 5.0033, 0.0000); a₃ = (0.0000, 0.0000, 6.1000). Each atom's number in VASP's tables for this cell (a supercell has its own), its site and its fractional coordinates are:

```
  1 H1    0.00000 0.69933 0.41093
  2 H1    0.69933 0.00000 0.41093
  3 H1    0.30067 0.30067 0.41093
  4 H1    0.00000 0.30067 0.91093
  5 H1    0.30067 0.00000 0.91093
  6 H1    0.69933 0.69933 0.91093
  7 H2    0.00000 0.64279 0.08964
  8 H2    0.64279 0.00000 0.08964
  9 H2    0.35721 0.35721 0.08964
 10 H2    0.00000 0.35721 0.58964
 11 H2    0.35721 0.00000 0.58964
 12 H2    0.64279 0.64279 0.58964
 13 H3    0.00000 0.00000 0.18899
 14 H3    0.00000 0.00000 0.68899
 15 H4    0.66667 0.33333 0.29053
 16 H4    0.33333 0.66667 0.29053
 17 H4    0.33333 0.66667 0.79053
 18 H4    0.66667 0.33333 0.79053
 19 Sc1   0.00000 0.32961 0.25009
 20 Sc1   0.32961 0.00000 0.25009
 21 Sc1   0.67039 0.67039 0.25009
 22 Sc1   0.00000 0.67039 0.75009
 23 Sc1   0.67039 0.00000 0.75009
 24 Sc1   0.32961 0.32961 0.75009
```

| Site | Atoms in the cell | Neighbours (within 1.2 times either atom's nearest, as they are or scaled by covalent radii, with no atom but hydrogen between; a cation among anions lists only those) |
| --- | --- | --- |
| H1 | 6 | 7 H at 1.99–2.26 Å; 4 Sc at 2.07–2.35 Å |
| H2 | 6 | 7 H at 1.99–2.26 Å; 4 Sc at 2.06–2.22 Å |
| H3 | 2 | 3 Sc at 1.94 Å; 6 H at 2.15–2.20 Å |
| H4 | 4 | 3 Sc at 1.95 Å; 6 H at 2.16–2.23 Å |
| Sc1 | 6 | 11 H at 1.94–2.35 Å |

The main run is in r²SCAN, on a 8×8×7 mesh of k-points. Its settings, its last cycles and its gradients are:

```
ENCUT = 600
LASPH = True
EDIFF = 4.8e-06
ISMEAR = 0
SIGMA = 0.1
METAGGA = R2SCAN
LEFG = True

       N       E                     dE             d eps       ncg     rms          rms(c)
DAV:   5    -0.159728626302E+03   -0.61335E-03   -0.22841E-03  8440   0.394E-01    0.473E-02
DAV:   6    -0.159728538762E+03    0.87540E-04   -0.40870E-04  8600   0.224E-01    0.104E-02
DAV:   7    -0.159728541083E+03   -0.23209E-05   -0.35816E-05  7456   0.523E-02
   1 F= -.15972854E+03 E0= -.15972706E+03  d E =-.295813E-02

Electric field gradients (V/A^2)
---------------------------------------------------------------------
 ion       V_xx      V_yy      V_zz      V_xy      V_xz      V_yz
---------------------------------------------------------------------
   1      -0.138    -1.769     1.907     1.419     0.697    -1.207
   2      -2.590     0.683     1.907     0.003    -1.394     0.000
   3      -0.138    -1.770     1.908    -1.413     0.697     1.208
   4      -0.138    -1.769     1.908     1.419    -0.697     1.208
   5      -2.591     0.683     1.908     0.004     1.394     0.000
   6      -0.139    -1.770     1.908    -1.412    -0.697    -1.207
   7      -1.421    -0.381     1.802    -0.893     0.567    -0.981
   8       0.132    -1.934     1.802     0.004    -1.133     0.000
   9      -1.421    -0.381     1.802     0.901     0.567     0.981
  10      -1.421    -0.380     1.802    -0.894    -0.566     0.982
  11       0.133    -1.935     1.802     0.004     1.133     0.000
  12      -1.421    -0.381     1.802     0.901    -0.566    -0.981
  13       3.453     3.456    -6.909     0.003     0.001     0.001
  14       3.452     3.456    -6.908     0.003    -0.000    -0.001
  15       3.450     3.451    -6.901     0.001    -0.000    -0.000
  16       3.450     3.451    -6.901     0.001    -0.000    -0.000
  17       3.449     3.451    -6.900     0.002     0.001     0.001
  18       3.449     3.451    -6.900     0.002     0.001     0.001
  19      -9.510   -12.403    21.913     2.515    -2.673     4.631
  20     -13.858    -8.055    21.913     0.005     5.347     0.000
  21      -9.510   -12.403    21.913    -2.506    -2.673    -4.631
  22      -9.510   -12.403    21.914     2.516     2.674    -4.630
  23     -13.859    -8.055    21.914     0.005    -5.347     0.001
  24      -9.510   -12.403    21.914    -2.505     2.674     4.631
```

For an error bar it is repeated in LAK, on a 8×8×7 mesh of k-points. Its settings, its last cycles and its gradients are:

```
ENCUT = 600
LASPH = True
EDIFF = 4.8e-06
ISMEAR = 0
SIGMA = 0.1
METAGGA = LAK
LEFG = True

       N       E                     dE             d eps       ncg     rms          rms(c)
DAV:   7    -0.980525692026E+02   -0.67183E-04   -0.49536E-04  8592   0.184E-01    0.102E-02
DAV:   8    -0.980525742041E+02   -0.50015E-05   -0.26199E-05  6936   0.475E-02    0.775E-03
DAV:   9    -0.980525766285E+02   -0.24244E-05   -0.38720E-06  5440   0.438E-02
   1 F= -.98052577E+02 E0= -.98051080E+02  d E =-.299276E-02

Electric field gradients (V/A^2)
---------------------------------------------------------------------
 ion       V_xx      V_yy      V_zz      V_xy      V_xz      V_yz
---------------------------------------------------------------------
   1      -0.106    -1.798     1.904     1.471     0.721    -1.249
   2      -2.649     0.745     1.904     0.003    -1.442     0.000
   3      -0.106    -1.798     1.905    -1.465     0.721     1.249
   4      -0.107    -1.798     1.905     1.472    -0.721     1.249
   5      -2.650     0.745     1.905     0.003     1.442     0.000
   6      -0.107    -1.798     1.905    -1.465    -0.721    -1.249
   7      -1.435    -0.366     1.800    -0.919     0.597    -1.033
   8       0.163    -1.963     1.800     0.004    -1.193     0.000
   9      -1.435    -0.365     1.800     0.926     0.597     1.034
  10      -1.435    -0.365     1.800    -0.919    -0.597     1.034
  11       0.164    -1.964     1.800     0.004     1.194     0.000
  12      -1.435    -0.366     1.801     0.926    -0.597    -1.033
  13       3.543     3.546    -7.089     0.003     0.001     0.001
  14       3.542     3.546    -7.088     0.004    -0.000    -0.001
  15       3.533     3.534    -7.067     0.001    -0.000    -0.000
  16       3.533     3.534    -7.067     0.001    -0.000    -0.000
  17       3.531     3.534    -7.065     0.002     0.001     0.001
  18       3.531     3.534    -7.065     0.002     0.001     0.001
  19      -9.895   -13.050    22.945     2.742    -2.630     4.556
  20     -14.636    -8.309    22.945     0.005     5.260     0.000
  21      -9.895   -13.050    22.945    -2.732    -2.630    -4.555
  22      -9.895   -13.050    22.946     2.743     2.631    -4.555
  23     -14.637    -8.309    22.946     0.005    -5.260     0.001
  24      -9.895   -13.050    22.945    -2.732     2.630     4.556
```

At Sc1, atom 19 of the table, the tensor's principal values are -8.06, -14.64 and 22.70 V/Å². As 1 V/Å² is 10²⁰ V/m², Vzz = 2.270×10²¹ V/m², and η = |-0.806 − (-1.464)|/2.270 = 0.29. Its coupling is C_Q = eQVzz/h = 0.02418 × (-220) × (2.270) = -12.073 MHz.

| Site | Atoms | Vzz (10²¹ V/m²) | η |
| --- | --- | --- | --- |
| H1 | 6 | -0.299 ± 0.008 | 0.54 ± 0.03 |
| H2 | 6 | +0.238 ± 0.005 | 0.63 ± 0.01 |
| H3 | 2 | -0.691 ± 0.018 | 0.00 ± <0.01 |
| H4 | 4 | -0.690 ± 0.017 | 0.00 ± <0.01 |
| Sc1 | 6 | +2.270 ± 0.097 | 0.29 ± 0.01 |

| Site | Nucleus | C_Q (MHz) | Lines with no applied or hyperfine field (MHz) |
| --- | --- | --- | --- |
| H1 | ²H | -0.021 ± 0.001 | 0.013, 0.018 |
| H2 | ²H | +0.016 ± <0.001 | 0.010, 0.015 |
| H3 | ²H | -0.048 ± 0.001 | 0.036, 0.036 |
| H4 | ²H | -0.048 ± 0.001 | 0.036, 0.036 |
| Sc1 | ⁴⁵Sc | -12.07 ± 0.52 | 1.09, 1.66, 2.57 |

### TiSi2, a competing phase

Within 0.02 Å its space group is Cmcm, and its cell of 6 atoms has these vectors in Å, which fix x, y and z: a₁ = (3.5232, 0.0000, 0.0000); a₂ = (0.0000, 0.0000, 3.5605); a₃ = (1.7616, -6.7369, 0.0000). Each atom's number in VASP's tables for this cell (a supercell has its own), its site and its fractional coordinates are:

```
  1 Si1   0.44143 0.75000 0.11715
  2 Si1   0.55857 0.25000 0.88285
  3 Si2   0.75071 0.75000 0.49858
  4 Si2   0.24929 0.25000 0.50142
  5 Ti1   0.10285 0.75000 0.79430
  6 Ti1   0.89715 0.25000 0.20570
```

| Site | Atoms in the cell | Neighbours (within 1.2 times either atom's nearest, as they are or scaled by covalent radii, with no atom but hydrogen between; a cation among anions lists only those) |
| --- | --- | --- |
| Si1 | 2 | 2 Si at 2.38 Å; 6 Ti at 2.57–2.80 Å |
| Si2 | 2 | 4 Si at 2.50 Å; 4 Ti at 2.66 Å |
| Ti1 | 2 | 10 Si at 2.57–2.80 Å; 6 Ti at 3.29–3.56 Å |

The main run is in r²SCAN, on a 12×12×6 mesh of k-points. Its settings, its last cycles and its gradients are:

```
ENCUT = 600
LASPH = True
EDIFF = 1.2e-06
ISMEAR = 0
SIGMA = 0.1
METAGGA = R2SCAN
LEFG = True

       N       E                     dE             d eps       ncg     rms          rms(c)
DAV:   7    -0.687070487208E+02   -0.11383E-05   -0.10200E-04 20068   0.169E-01    0.176E-02
DAV:   8    -0.687070480293E+02    0.69150E-06   -0.20978E-05 14732   0.664E-02    0.481E-03
DAV:   9    -0.687070482371E+02   -0.20777E-06   -0.29625E-06 12316   0.297E-02
   1 F= -.68707048E+02 E0= -.68703149E+02  d E =-.779771E-02

Electric field gradients (V/A^2)
---------------------------------------------------------------------
 ion       V_xx      V_yy      V_zz      V_xy      V_xz      V_yz
---------------------------------------------------------------------
   1     -26.127    42.619   -16.492    -0.000     0.000    -0.000
   2     -26.127    42.619   -16.492    -0.000     0.000    -0.000
   3       9.828   -19.814     9.986     0.000     0.000     0.000
   4       9.828   -19.814     9.986     0.000    -0.000    -0.000
   5       3.044    -8.352     5.308     0.001     0.000    -0.000
   6       3.044    -8.352     5.308     0.001    -0.000    -0.000
```

For an error bar it is repeated in LAK, on a 12×12×6 mesh of k-points. Its settings, its last cycles and its gradients are:

```
ENCUT = 600
LASPH = True
EDIFF = 1.2e-06
ISMEAR = 0
SIGMA = 0.1
METAGGA = LAK
LEFG = True

       N       E                     dE             d eps       ncg     rms          rms(c)
DAV:   7    -0.269639066799E+02   -0.39108E-05   -0.18588E-04 21356   0.191E-01    0.194E-02
DAV:   8    -0.269639134169E+02   -0.67370E-05   -0.17569E-05 15844   0.417E-02    0.481E-03
DAV:   9    -0.269639139855E+02   -0.56859E-06   -0.29022E-06 12364   0.242E-02
   1 F= -.26963914E+02 E0= -.26960141E+02  d E =-.754665E-02

Electric field gradients (V/A^2)
---------------------------------------------------------------------
 ion       V_xx      V_yy      V_zz      V_xy      V_xz      V_yz
---------------------------------------------------------------------
   1     -26.329    44.065   -17.736     0.000    -0.000     0.000
   2     -26.329    44.065   -17.736     0.000     0.000    -0.000
   3       8.953   -18.274     9.321     0.000     0.000     0.000
   4       8.953   -18.274     9.321     0.000    -0.000    -0.000
   5       2.659    -6.958     4.299     0.001    -0.000    -0.000
   6       2.659    -6.958     4.299     0.001     0.000    -0.000
```

At Ti1, atom 5 of the table, the tensor's principal values are 3.04, 5.31 and -8.35 V/Å². As 1 V/Å² is 10²⁰ V/m², Vzz = -0.835×10²¹ V/m², and η = |0.304 − (0.531)|/0.835 = 0.27. Its coupling is C_Q = eQVzz/h = 0.02418 × (247) × (-0.835) = -4.988 MHz.

| Site | Atoms | Vzz (10²¹ V/m²) | η |
| --- | --- | --- | --- |
| Si1 | 2 | +4.262 ± 0.145 | 0.23 ± 0.03 |
| Si2 | 2 | -1.981 ± 0.154 | 0.01 ± 0.01 |
| Ti1 | 2 | -0.835 ± 0.139 | 0.27 ± 0.04 |

| Site | Nucleus | C_Q (MHz) | Lines with no applied or hyperfine field (MHz) |
| --- | --- | --- | --- |
| Ti1 | ⁴⁹Ti | -4.99 ± 0.83 | 0.44, 0.69, 1.06 |

### TiH2, a competing phase

Within 0.02 Å its space group is Fm-3m, and its cell of 3 atoms has these vectors in Å, which fix x, y and z: a₁ = (0.0000, 2.1968, 2.1968); a₂ = (2.1968, 0.0000, 2.1968); a₃ = (2.1968, 2.1968, 0.0000). Each atom's number in VASP's tables for this cell (a supercell has its own), its site and its fractional coordinates are:

```
  1 H1    0.25000 0.25000 0.25000
  2 H1    0.75000 0.75000 0.75000
  3 Ti1   0.00000 0.00000 0.00000
```

| Site | Atoms in the cell | Neighbours (within 1.2 times either atom's nearest, as they are or scaled by covalent radii, with no atom but hydrogen between; a cation among anions lists only those) |
| --- | --- | --- |
| H1 | 2 | 4 Ti at 1.90 Å; 6 H at 2.20 Å |
| Ti1 | 1 | 8 H at 1.90 Å |

The main run is in r²SCAN, on a 16×16×16 mesh of k-points. Its settings, its last cycles and its gradients are:

```
ENCUT = 600
LASPH = True
EDIFF = 6e-07
ISMEAR = 0
SIGMA = 0.1
METAGGA = R2SCAN
LEFG = True

       N       E                     dE             d eps       ncg     rms          rms(c)
DAV:   5    -0.237162395619E+02   -0.25179E-05   -0.15624E-05  6710   0.103E-01    0.555E-03
DAV:   6    -0.237162402965E+02   -0.73462E-06   -0.72231E-07  4526   0.215E-02    0.728E-04
DAV:   7    -0.237162403094E+02   -0.12838E-07   -0.26668E-07  2468   0.958E-03
   1 F= -.23716240E+02 E0= -.23711465E+02  d E =-.955117E-02

Electric field gradients (V/A^2)
---------------------------------------------------------------------
 ion       V_xx      V_yy      V_zz      V_xy      V_xz      V_yz
---------------------------------------------------------------------
   1       0.000     0.000    -0.000    -0.001    -0.001    -0.001
   2       0.000     0.000    -0.000    -0.001    -0.001    -0.001
   3      -0.000    -0.000     0.000     0.000     0.000     0.000
```

For an error bar it is repeated in LAK, on a 16×16×16 mesh of k-points. Its settings, its last cycles and its gradients are:

```
ENCUT = 600
LASPH = True
EDIFF = 6e-07
ISMEAR = 0
SIGMA = 0.1
METAGGA = LAK
LEFG = True

       N       E                     dE             d eps       ncg     rms          rms(c)
DAV:   6    -0.120000589496E+02    0.44051E-05   -0.74388E-06  6220   0.435E-02    0.180E-03
DAV:   7    -0.120000600763E+02   -0.11267E-05   -0.30321E-07  2722   0.732E-03    0.128E-03
DAV:   8    -0.120000604899E+02   -0.41357E-06   -0.17376E-07  2498   0.137E-02
   1 F= -.12000060E+02 E0= -.11995363E+02  d E =-.939486E-02

Electric field gradients (V/A^2)
---------------------------------------------------------------------
 ion       V_xx      V_yy      V_zz      V_xy      V_xz      V_yz
---------------------------------------------------------------------
   1       0.000     0.000    -0.000    -0.001    -0.001    -0.001
   2       0.000     0.000    -0.000    -0.001    -0.001    -0.001
   3      -0.000    -0.000     0.000     0.000     0.000     0.000
```

Every gradient is under 0.005×10²¹ V/m², which is the numerical noise.

| Site | Atoms | Vzz (10²¹ V/m²) | η |
| --- | --- | --- | --- |
| H1 | 2 | +0.000 ± <0.001 | none |
| Ti1 | 1 | +0.000 ± <0.001 | none |

### Pictures

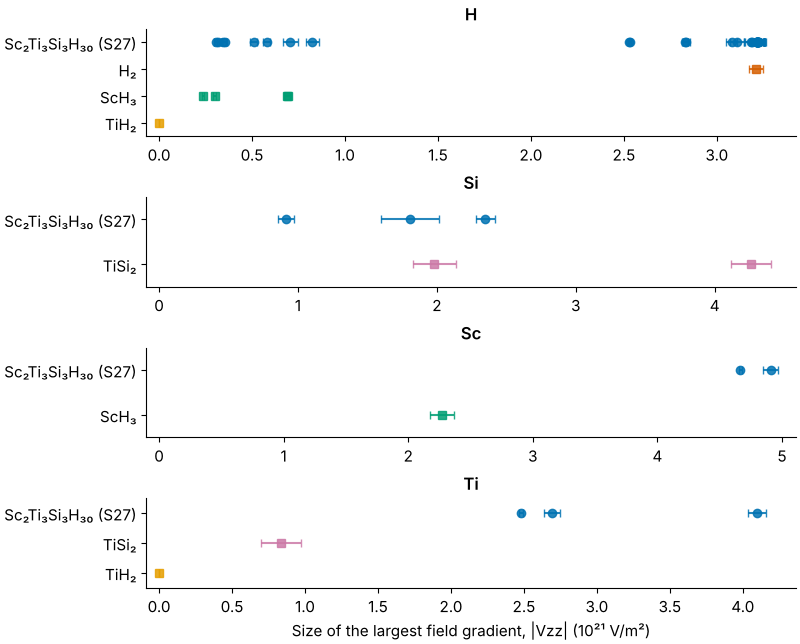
The size of the largest principal field gradient, |Vzz|, at each site of Sc2Ti3Si3H30 (S27), as circles, and of its competing phases, as squares, in VASP's r²SCAN. A bar is the change to LAK. Each element has its own scale.

### Wall times

Each is the whole time from the start to the converged result. Like runs can differ several times over from one machine to another.

```
VASP, r²SCAN, field gradients, Sc2Ti3Si3H30 (S27), 38 atoms, 600 eV, 12×9×2 k-points: 36.4 min on 16 virtual CPU cores (AMD EPYC)
VASP, LAK, field gradients, Sc2Ti3Si3H30 (S27), 38 atoms, 600 eV, 12×9×2 k-points: 40.9 min on 16 virtual CPU cores (AMD EPYC)
VASP, r²SCAN, field gradients, H2, 4 atoms, 600 eV, 7×7×5 k-points: 0.27 min on 16 virtual CPU cores (Intel(R) Xeon(R) Processor)
VASP, LAK, field gradients, H2, 4 atoms, 600 eV, 7×7×5 k-points: 0.25 min on 16 virtual CPU cores (AMD EPYC)
VASP, r²SCAN, field gradients, ScH3, 24 atoms, 600 eV, 8×8×7 k-points: 1.4 min on 16 virtual CPU cores (AMD EPYC)
VASP, LAK, field gradients, ScH3, 24 atoms, 600 eV, 8×8×7 k-points: 3.0 min on 16 virtual CPU cores (AMD EPYC)
VASP, r²SCAN, field gradients, TiSi2, 6 atoms, 600 eV, 12×12×6 k-points: 1.6 min on 16 virtual CPU cores (AMD EPYC)
VASP, LAK, field gradients, TiSi2, 6 atoms, 600 eV, 12×12×6 k-points: 2.0 min on 16 virtual CPU cores (Intel(R) Xeon(R) Processor)
VASP, r²SCAN, field gradients, TiH2, 3 atoms, 600 eV, 16×16×16 k-points: 0.25 min on 16 virtual CPU cores (AMD EPYC)
VASP, LAK, field gradients, TiH2, 3 atoms, 600 eV, 16×16×16 k-points: 0.37 min on 16 virtual CPU cores (AMD EPYC)
```

Further known sources of error: the PAW files or their frozen cores.

## Valence photoemission of Sc2Ti3Si3H30, polymorph S27

An X-ray ejects a valence electron from close to a nucleus, where its orbital is much as in the free atom. So the spectrum is the density of filled states, with each element's s, p, d and f parts weighted by that atomic shell's cross-section: I(E) = Σ (σ/s) × D(E), with s the share that is explained below. The weights fall at different rates as the photons harden, so two photon energies tell the orbitals apart.

The states are from r²SCAN, at a cutoff of 500 eV, on the structure that r²SCAN+rVV10 relaxed, and are repeated in LAK, a meta-GGA of another design, for an error bar. Their energies are Kohn–Sham levels, which put localised bands at too small a binding energy. Spin–orbit splitting, satellites, lifetimes and the angle of emission are left out. Spectra are broadened to 0.6 eV at half height.

A cross-section is for a whole electron, while D(E) counts only the part of each state that lies inside the atoms' spheres. So each cross-section is divided by the share of the free atom's orbital that lies inside the same sphere. That is rough where the share is small, as for a cation's empty outer shells.

Nothing bound by more than 34 eV is shown. That limit cuts through these bands, whose peaks may be missing or too low: Ti p in TiSi2.

Polymorph S27 has the space group P1 and 38 atoms in its cell. Taken as metals: Sc2Ti3Si3H30, ScH3, TiSi2, TiH2.

For reference, H2, ScH3, TiSi2 and TiH2 are relaxed in the same way and put through the same calculation. They made up the lowest mixture of competing phases at 0 K in the learned potential of the structure search. DFT may favour another mixture, so a sample that split could hold other phases, with other spectra.

The cross-sections are calculated for free atoms in their ground configurations, in the Hartree–Fock–Slater model, without relativity. For each electron of a shell l they are σ = (4π²αω/3)[l R(l − 1)² + (l + 1) R(l + 1)²]/(2l + 1), with R the radial dipole integral to the continuum. Each orbital is given the cross-section of the element's outermost shell of that kind. Where the filled s or p shell beneath is in the valence too, states within 6 eV of that deep band's peak are given the deep shell's cross-section instead. A d or f part with no such shell in the valence is mostly the neighbours' tails, and gets no weight.

| Shell | Level in the free atom (eV) | Barns per electron at 1.5 keV | Barns per electron at 6 keV | Radius set for the sphere (Å) | Share inside it |
| --- | --- | --- | --- | --- | --- |
| H 1s | -13.6 | 2.94 | 0.0263 | 0.6 | 0.396 |
| H 2p | -3.4 | 0.000827 | 0.00000186 | 0.6 | 0.00616 |
| Si 3s | -13.6 | 538 | 16.4 | 1.11 | 0.571 |
| Si 3p | -6.5 | 92.5 | 0.771 | 1.11 | 0.358 |
| Sc 4p | -3.3 | 49.7 | 0.668 | 1.45 | 0.0837 |
| Sc 3p | -39.2 | 1440 | 19 | 1.45 | 0.995 |
| Sc 3d | -7.2 | 56.9 | 0.169 | 1.45 | 0.907 |
| Ti 4s | -6.2 | 237 | 10.4 | 1.45 | 0.315 |
| Ti 4p | -3.4 | 58.3 | 0.831 | 1.45 | 0.104 |
| Ti 3d | -8.6 | 90.9 | 0.285 | 1.45 | 0.938 |
| Sc 4s | -5.9 | 209 | 8.92 | 1.45 | 0.264 |

### Sc2Ti3Si3H30, polymorph S27

In r²SCAN, on a 11×8×2 mesh, the Fermi level is at 2.1962 eV. The settings and the last cycles are below, and then, as a sample of VASP's projections, those of the highest filled band at the first k-point. The atoms are 30 H, 3 Si, 2 Sc, 3 Ti, in that order.

```
ENCUT = 500
ISMEAR = 0
SIGMA = 0.1
METAGGA = R2SCAN
LORBIT = 1
RWIGS = 0.6 1.11 1.45 1.45

       N       E                     dE             d eps       ncg     rms          rms(c)
DAV:  18    -0.209533971682E+03    0.60932E-04   -0.70201E-04 27192   0.174E-01    0.573E-02
DAV:  19    -0.209533973559E+03   -0.18767E-05   -0.68850E-05 19720   0.655E-02
   1 F= -.20953397E+03 E0= -.20952045E+03  d E =-.270497E-01

band    49 # energy    2.16855371 # occ.  1.30450009
ion      s     py     pz     px    dxy    dyz    dz2    dxz  x2-y2  fy3x2   fxyz   fyz2    fz3   fxz2   fzx2    fx3    tot
    1  0.000  0.000  0.000  0.000  0.000  0.000  0.000  0.000  0.000  0.000  0.000  0.000  0.000  0.000  0.000  0.000  0.000
    2  0.000  0.000  0.000  0.000  0.000  0.000  0.000  0.000  0.000  0.000  0.000  0.000  0.000  0.000  0.000  0.000  0.000
    3  0.000  0.000  0.000  0.000  0.000  0.000  0.000  0.000  0.000  0.000  0.000  0.000  0.000  0.000  0.000  0.000  0.000
    4  0.000  0.000  0.000  0.000  0.000  0.000  0.000  0.000  0.000  0.000  0.000  0.000  0.000  0.000  0.000  0.000  0.000
    5  0.000  0.000  0.000  0.000  0.000  0.000  0.000  0.000  0.000  0.000  0.000  0.000  0.000  0.000  0.000  0.000  0.000
    6  0.000  0.000  0.000  0.000  0.000  0.000  0.000  0.000  0.000  0.000  0.000  0.000  0.000  0.000  0.000  0.000  0.000
    7  0.000  0.000  0.000  0.000  0.000  0.000  0.000  0.000  0.000  0.000  0.000  0.000  0.000  0.000  0.000  0.000  0.000
    8  0.000  0.000  0.000  0.000  0.000  0.000  0.000  0.000  0.000  0.000  0.000  0.000  0.000  0.000  0.000  0.000  0.000
    9  0.000  0.000  0.000  0.000  0.000  0.000  0.000  0.000  0.000  0.000  0.000  0.000  0.000  0.000  0.000  0.000  0.000
   10  0.000  0.000  0.000  0.000  0.000  0.000  0.000  0.000  0.000  0.000  0.000  0.000  0.000  0.000  0.000  0.000  0.000
   11  0.000  0.000  0.000  0.001  0.000  0.000  0.000  0.000  0.000  0.000  0.000  0.000  0.000  0.000  0.000  0.000  0.001
   12  0.000  0.000  0.000  0.000  0.000  0.000  0.000  0.000  0.000  0.000  0.000  0.000  0.000  0.000  0.000  0.000  0.000
   13  0.000  0.000  0.000  0.001  0.000  0.000  0.000  0.000  0.000  0.000  0.000  0.000  0.000  0.000  0.000  0.000  0.001
   14  0.000  0.000  0.000  0.000  0.000  0.000  0.000  0.000  0.000  0.000  0.000  0.000  0.000  0.000  0.000  0.000  0.000
   15  0.000  0.000  0.000  0.001  0.000  0.000  0.000  0.000  0.000  0.000  0.000  0.000  0.000  0.000  0.000  0.000  0.001
   16  0.000  0.000  0.000  0.000  0.000  0.000  0.000  0.000  0.000  0.000  0.000  0.000  0.000  0.000  0.000  0.000  0.000
   17  0.000  0.000  0.000  0.000  0.000  0.000  0.000  0.000  0.000  0.000  0.000  0.000  0.000  0.000  0.000  0.000  0.000
   18  0.000  0.000  0.000  0.000  0.000  0.000  0.000  0.000  0.000  0.000  0.000  0.000  0.000  0.000  0.000  0.000  0.000
   19  0.000  0.000  0.000  0.000  0.000  0.000  0.000  0.000  0.000  0.000  0.000  0.000  0.000  0.000  0.000  0.000  0.000
   20  0.000  0.000  0.000  0.000  0.000  0.000  0.000  0.000  0.000  0.000  0.000  0.000  0.000  0.000  0.000  0.000  0.000
   21  0.000  0.000  0.000  0.000  0.000  0.000  0.000  0.000  0.000  0.000  0.000  0.000  0.000  0.000  0.000  0.000  0.000
   22  0.000  0.000  0.000  0.000  0.000  0.000  0.000  0.000  0.000  0.000  0.000  0.000  0.000  0.000  0.000  0.000  0.000
   23  0.000  0.000  0.000  0.000  0.000  0.000  0.000  0.000  0.000  0.000  0.000  0.000  0.000  0.000  0.000  0.000  0.000
   24  0.000  0.000  0.000  0.000  0.000  0.000  0.000  0.000  0.000  0.000  0.000  0.000  0.000  0.000  0.000  0.000  0.000
   25  0.000  0.000  0.000  0.000  0.000  0.000  0.000  0.000  0.000  0.000  0.000  0.000  0.000  0.000  0.000  0.000  0.000
   26  0.000  0.000  0.000  0.001  0.000  0.000  0.000  0.000  0.000  0.000  0.000  0.000  0.000  0.000  0.000  0.000  0.001
   27  0.000  0.000  0.000  0.000  0.000  0.000  0.000  0.000  0.000  0.000  0.000  0.000  0.000  0.000  0.000  0.000  0.000
   28  0.000  0.000  0.000  0.002  0.000  0.000  0.000  0.000  0.000  0.000  0.000  0.000  0.000  0.000  0.000  0.000  0.002
   29  0.000  0.000  0.000  0.000  0.000  0.000  0.000  0.000  0.000  0.000  0.000  0.000  0.000  0.000  0.000  0.000  0.000
   30  0.000  0.000  0.000  0.001  0.000  0.000  0.000  0.000  0.000  0.000  0.000  0.000  0.000  0.000  0.000  0.000  0.001
   31  0.000  0.000  0.000  0.005  0.000  0.000  0.000  0.002  0.000  0.000  0.000  0.000  0.000  0.000  0.000  0.000  0.007
   32  0.000  0.000  0.000  0.003  0.003  0.000  0.000  0.000  0.000  0.000  0.000  0.000  0.000  0.000  0.000  0.000  0.007
   33  0.000  0.000  0.000  0.015  0.000  0.000  0.000  0.002  0.000  0.000  0.000  0.000  0.000  0.000  0.000  0.000  0.018
   34  0.000  0.000  0.000  0.000  0.080  0.000  0.000  0.001  0.000  0.000  0.000  0.000  0.000  0.000  0.000  0.000  0.082
   35  0.000  0.000  0.000  0.000  0.103  0.000  0.000  0.001  0.000  0.000  0.001  0.000  0.000  0.000  0.000  0.000  0.106
   36  0.000  0.000  0.000  0.000  0.186  0.000  0.000  0.019  0.000  0.000  0.000  0.000  0.000  0.000  0.000  0.000  0.205
   37  0.000  0.000  0.000  0.000  0.003  0.000  0.000  0.061  0.000  0.000  0.000  0.000  0.000  0.000  0.000  0.000  0.064
   38  0.000  0.000  0.000  0.000  0.339  0.000  0.000  0.001  0.000  0.000  0.000  0.000  0.000  0.000  0.000  0.000  0.340
tot    0.000  0.000  0.000  0.031  0.715  0.000  0.000  0.088  0.000  0.000  0.001  0.000  0.000  0.000  0.000  0.000  0.836
```

In LAK, on a 11×8×2 mesh, the Fermi level is at 2.3244 eV. The settings and the last cycles are below, and then, as a sample of VASP's projections, those of the highest filled band at the first k-point. The atoms are 30 H, 3 Si, 2 Sc, 3 Ti, in that order.

```
ENCUT = 500
ISMEAR = 0
SIGMA = 0.1
METAGGA = LAK
LORBIT = 1
RWIGS = 0.6 1.11 1.45 1.45

       N       E                     dE             d eps       ncg     rms          rms(c)
DAV:  17    -0.141035317577E+03    0.92086E-04   -0.22877E-04 24008   0.132E-01    0.186E-02
DAV:  18    -0.141035311465E+03    0.61122E-05   -0.52683E-05 16592   0.699E-02
   1 F= -.14103531E+03 E0= -.14102253E+03  d E =-.255673E-01

band    49 # energy    2.30778611 # occ.  1.18566000
ion      s     py     pz     px    dxy    dyz    dz2    dxz  x2-y2  fy3x2   fxyz   fyz2    fz3   fxz2   fzx2    fx3    tot
    1  0.000  0.000  0.000  0.000  0.000  0.000  0.000  0.000  0.000  0.000  0.000  0.000  0.000  0.000  0.000  0.000  0.000
    2  0.000  0.000  0.000  0.000  0.000  0.000  0.000  0.000  0.000  0.000  0.000  0.000  0.000  0.000  0.000  0.000  0.000
    3  0.000  0.000  0.000  0.000  0.000  0.000  0.000  0.000  0.000  0.000  0.000  0.000  0.000  0.000  0.000  0.000  0.000
    4  0.000  0.000  0.000  0.000  0.000  0.000  0.000  0.000  0.000  0.000  0.000  0.000  0.000  0.000  0.000  0.000  0.000
    5  0.000  0.000  0.000  0.000  0.000  0.000  0.000  0.000  0.000  0.000  0.000  0.000  0.000  0.000  0.000  0.000  0.000
    6  0.000  0.000  0.000  0.000  0.000  0.000  0.000  0.000  0.000  0.000  0.000  0.000  0.000  0.000  0.000  0.000  0.000
    7  0.000  0.000  0.000  0.000  0.000  0.000  0.000  0.000  0.000  0.000  0.000  0.000  0.000  0.000  0.000  0.000  0.000
    8  0.000  0.000  0.000  0.000  0.000  0.000  0.000  0.000  0.000  0.000  0.000  0.000  0.000  0.000  0.000  0.000  0.000
    9  0.000  0.000  0.000  0.000  0.000  0.000  0.000  0.000  0.000  0.000  0.000  0.000  0.000  0.000  0.000  0.000  0.000
   10  0.000  0.000  0.000  0.000  0.000  0.000  0.000  0.000  0.000  0.000  0.000  0.000  0.000  0.000  0.000  0.000  0.000
   11  0.000  0.000  0.000  0.001  0.000  0.000  0.000  0.000  0.000  0.000  0.000  0.000  0.000  0.000  0.000  0.000  0.001
   12  0.000  0.000  0.000  0.000  0.000  0.000  0.000  0.000  0.000  0.000  0.000  0.000  0.000  0.000  0.000  0.000  0.000
   13  0.000  0.000  0.000  0.001  0.000  0.000  0.000  0.000  0.000  0.000  0.000  0.000  0.000  0.000  0.000  0.000  0.001
   14  0.000  0.000  0.000  0.000  0.000  0.000  0.000  0.000  0.000  0.000  0.000  0.000  0.000  0.000  0.000  0.000  0.000
   15  0.000  0.000  0.000  0.001  0.000  0.000  0.000  0.000  0.000  0.000  0.000  0.000  0.000  0.000  0.000  0.000  0.001
   16  0.000  0.000  0.000  0.000  0.000  0.000  0.000  0.000  0.000  0.000  0.000  0.000  0.000  0.000  0.000  0.000  0.000
   17  0.000  0.000  0.000  0.000  0.000  0.000  0.000  0.000  0.000  0.000  0.000  0.000  0.000  0.000  0.000  0.000  0.000
   18  0.000  0.000  0.000  0.000  0.000  0.000  0.000  0.000  0.000  0.000  0.000  0.000  0.000  0.000  0.000  0.000  0.000
   19  0.000  0.000  0.000  0.000  0.000  0.000  0.000  0.000  0.000  0.000  0.000  0.000  0.000  0.000  0.000  0.000  0.000
   20  0.000  0.000  0.000  0.000  0.000  0.000  0.000  0.000  0.000  0.000  0.000  0.000  0.000  0.000  0.000  0.000  0.000
   21  0.000  0.000  0.000  0.000  0.000  0.000  0.000  0.000  0.000  0.000  0.000  0.000  0.000  0.000  0.000  0.000  0.000
   22  0.000  0.000  0.000  0.000  0.000  0.000  0.000  0.000  0.000  0.000  0.000  0.000  0.000  0.000  0.000  0.000  0.000
   23  0.000  0.000  0.000  0.000  0.000  0.000  0.000  0.000  0.000  0.000  0.000  0.000  0.000  0.000  0.000  0.000  0.000
   24  0.000  0.000  0.000  0.000  0.000  0.000  0.000  0.000  0.000  0.000  0.000  0.000  0.000  0.000  0.000  0.000  0.000
   25  0.000  0.000  0.000  0.000  0.000  0.000  0.000  0.000  0.000  0.000  0.000  0.000  0.000  0.000  0.000  0.000  0.000
   26  0.000  0.000  0.000  0.001  0.000  0.000  0.000  0.000  0.000  0.000  0.000  0.000  0.000  0.000  0.000  0.000  0.001
   27  0.000  0.000  0.000  0.000  0.000  0.000  0.000  0.000  0.000  0.000  0.000  0.000  0.000  0.000  0.000  0.000  0.001
   28  0.000  0.000  0.000  0.002  0.000  0.000  0.000  0.000  0.000  0.000  0.000  0.000  0.000  0.000  0.000  0.000  0.002
   29  0.000  0.000  0.000  0.000  0.000  0.000  0.000  0.000  0.000  0.000  0.000  0.000  0.000  0.000  0.000  0.000  0.000
   30  0.000  0.000  0.000  0.001  0.000  0.000  0.000  0.000  0.000  0.000  0.000  0.000  0.000  0.000  0.000  0.000  0.001
   31  0.000  0.000  0.000  0.006  0.000  0.000  0.000  0.002  0.000  0.000  0.000  0.000  0.000  0.000  0.000  0.000  0.008
   32  0.000  0.000  0.000  0.004  0.003  0.000  0.000  0.000  0.000  0.000  0.000  0.000  0.000  0.000  0.000  0.000  0.008
   33  0.000  0.000  0.000  0.012  0.000  0.000  0.000  0.002  0.000  0.000  0.000  0.000  0.000  0.000  0.000  0.000  0.015
   34  0.000  0.000  0.000  0.000  0.086  0.000  0.000  0.001  0.000  0.000  0.000  0.000  0.000  0.000  0.000  0.000  0.087
   35  0.000  0.000  0.000  0.000  0.091  0.000  0.000  0.001  0.000  0.000  0.001  0.000  0.000  0.000  0.000  0.000  0.093
   36  0.000  0.000  0.000  0.000  0.207  0.000  0.000  0.021  0.000  0.000  0.000  0.000  0.000  0.000  0.000  0.000  0.228
   37  0.000  0.000  0.000  0.000  0.005  0.000  0.000  0.074  0.000  0.000  0.000  0.000  0.000  0.000  0.000  0.000  0.080
   38  0.000  0.000  0.000  0.000  0.309  0.000  0.000  0.000  0.000  0.000  0.000  0.000  0.000  0.000  0.000  0.000  0.309
tot    0.000  0.000  0.000  0.029  0.702  0.000  0.000  0.102  0.000  0.000  0.001  0.000  0.000  0.001  0.000  0.000  0.835
```

The filled states of r²SCAN, per eV and atom, summed from VASP's projections with a Gaussian of standard deviation 0.15 eV, and the two spectra in barns per eV and atom, are below. Rows with next to no filled states are left out.

| Binding energy (eV) | H s | H p | Si s | Si p | Sc p | Sc d | Ti s | Ti p | Ti d | At 1.5 keV | At 6 keV |
| --- | --- | --- | --- | --- | --- | --- | --- | --- | --- | --- | --- |
| -0.4 | 0.000 | 0.000 | 0.000 | 0.000 | 0.000 | 0.000 | 0.000 | 0.000 | 0.001 | 0.648 | 0.00468 |
| -0.2 | 0.000 | 0.000 | 0.000 | 0.000 | 0.000 | 0.002 | 0.000 | 0.000 | 0.008 | 2.15 | 0.0159 |
| 0.0 | 0.001 | 0.000 | 0.000 | 0.002 | 0.000 | 0.010 | 0.000 | 0.000 | 0.029 | 4.61 | 0.0346 |
| 0.2 | 0.001 | 0.001 | 0.000 | 0.004 | 0.000 | 0.014 | 0.000 | 0.001 | 0.048 | 6.79 | 0.0521 |
| 0.4 | 0.001 | 0.001 | 0.000 | 0.006 | 0.000 | 0.012 | 0.000 | 0.001 | 0.049 | 7.53 | 0.0595 |
| 0.6 | 0.001 | 0.000 | 0.000 | 0.005 | 0.000 | 0.009 | 0.000 | 0.001 | 0.038 | 7.17 | 0.0604 |
| 0.8 | 0.001 | 0.000 | 0.000 | 0.005 | 0.000 | 0.007 | 0.000 | 0.001 | 0.030 | 7.12 | 0.0665 |
| 1.0 | 0.001 | 0.000 | 0.000 | 0.008 | 0.001 | 0.009 | 0.000 | 0.001 | 0.038 | 7.8 | 0.0786 |
| 1.2 | 0.001 | 0.000 | 0.000 | 0.008 | 0.001 | 0.008 | 0.000 | 0.001 | 0.037 | 8.45 | 0.0875 |
| 1.4 | 0.001 | 0.000 | 0.000 | 0.009 | 0.001 | 0.007 | 0.000 | 0.001 | 0.032 | 9.21 | 0.0968 |
| 1.6 | 0.002 | 0.000 | 0.001 | 0.015 | 0.001 | 0.008 | 0.001 | 0.002 | 0.037 | 10.5 | 0.112 |
| 1.8 | 0.002 | 0.000 | 0.001 | 0.017 | 0.001 | 0.009 | 0.001 | 0.003 | 0.038 | 11.4 | 0.126 |
| 2.0 | 0.003 | 0.000 | 0.001 | 0.016 | 0.001 | 0.009 | 0.001 | 0.003 | 0.032 | 11.6 | 0.13 |
| 2.2 | 0.004 | 0.000 | 0.001 | 0.019 | 0.001 | 0.010 | 0.001 | 0.003 | 0.031 | 11.1 | 0.124 |
| 2.4 | 0.004 | 0.000 | 0.001 | 0.016 | 0.001 | 0.008 | 0.001 | 0.002 | 0.026 | 9.59 | 0.107 |
| 2.6 | 0.003 | 0.000 | 0.000 | 0.009 | 0.000 | 0.004 | 0.000 | 0.002 | 0.015 | 8.21 | 0.0935 |
| 2.8 | 0.005 | 0.000 | 0.001 | 0.012 | 0.000 | 0.005 | 0.001 | 0.002 | 0.018 | 8.78 | 0.105 |
| 3.0 | 0.007 | 0.000 | 0.001 | 0.018 | 0.001 | 0.006 | 0.001 | 0.004 | 0.024 | 10.7 | 0.135 |
| 3.2 | 0.007 | 0.000 | 0.001 | 0.019 | 0.001 | 0.006 | 0.001 | 0.004 | 0.023 | 12.5 | 0.164 |
| 3.4 | 0.010 | 0.000 | 0.002 | 0.021 | 0.001 | 0.007 | 0.001 | 0.004 | 0.026 | 13.7 | 0.189 |
| 3.6 | 0.012 | 0.000 | 0.002 | 0.022 | 0.001 | 0.008 | 0.001 | 0.004 | 0.027 | 14.1 | 0.201 |
| 3.8 | 0.013 | 0.000 | 0.002 | 0.016 | 0.002 | 0.007 | 0.001 | 0.004 | 0.021 | 13.6 | 0.199 |
| 4.0 | 0.020 | 0.000 | 0.002 | 0.015 | 0.002 | 0.009 | 0.001 | 0.005 | 0.023 | 13 | 0.192 |
| 4.2 | 0.021 | 0.000 | 0.002 | 0.011 | 0.002 | 0.009 | 0.001 | 0.005 | 0.019 | 12.3 | 0.184 |
| 4.4 | 0.021 | 0.000 | 0.002 | 0.007 | 0.002 | 0.009 | 0.001 | 0.005 | 0.017 | 12.3 | 0.192 |
| 4.6 | 0.031 | 0.000 | 0.003 | 0.009 | 0.003 | 0.012 | 0.001 | 0.006 | 0.022 | 13.5 | 0.219 |
| 4.8 | 0.035 | 0.000 | 0.003 | 0.008 | 0.003 | 0.013 | 0.001 | 0.007 | 0.023 | 14.5 | 0.24 |
| 5.0 | 0.034 | 0.000 | 0.002 | 0.005 | 0.004 | 0.011 | 0.001 | 0.006 | 0.020 | 14.6 | 0.252 |
| 5.2 | 0.033 | 0.000 | 0.003 | 0.003 | 0.005 | 0.008 | 0.001 | 0.006 | 0.018 | 15.3 | 0.283 |
| 5.4 | 0.037 | 0.000 | 0.004 | 0.004 | 0.005 | 0.007 | 0.002 | 0.008 | 0.021 | 16.6 | 0.333 |
| 5.6 | 0.032 | 0.000 | 0.005 | 0.004 | 0.004 | 0.006 | 0.002 | 0.008 | 0.018 | 17.3 | 0.375 |
| 5.8 | 0.026 | 0.000 | 0.005 | 0.004 | 0.003 | 0.005 | 0.003 | 0.006 | 0.013 | 16.9 | 0.398 |
| 6.0 | 0.023 | 0.000 | 0.005 | 0.004 | 0.003 | 0.005 | 0.003 | 0.005 | 0.010 | 16.3 | 0.411 |
| 6.2 | 0.021 | 0.000 | 0.005 | 0.004 | 0.002 | 0.004 | 0.003 | 0.005 | 0.008 | 16.2 | 0.425 |
| 6.4 | 0.022 | 0.000 | 0.007 | 0.004 | 0.002 | 0.004 | 0.004 | 0.005 | 0.008 | 16 | 0.431 |
| 6.6 | 0.017 | 0.000 | 0.006 | 0.003 | 0.002 | 0.003 | 0.003 | 0.005 | 0.006 | 14.8 | 0.409 |
| 6.8 | 0.014 | 0.000 | 0.005 | 0.002 | 0.001 | 0.002 | 0.003 | 0.004 | 0.004 | 13.4 | 0.38 |
| 7.0 | 0.013 | 0.000 | 0.005 | 0.002 | 0.001 | 0.002 | 0.004 | 0.003 | 0.003 | 12.7 | 0.369 |
| 7.2 | 0.011 | 0.000 | 0.005 | 0.002 | 0.001 | 0.002 | 0.004 | 0.003 | 0.003 | 13.3 | 0.392 |
| 7.4 | 0.012 | 0.000 | 0.008 | 0.003 | 0.001 | 0.002 | 0.004 | 0.003 | 0.003 | 15.6 | 0.456 |
| 7.6 | 0.034 | 0.001 | 0.012 | 0.004 | 0.001 | 0.002 | 0.005 | 0.004 | 0.003 | 17.3 | 0.502 |
| 7.8 | 0.116 | 0.004 | 0.009 | 0.003 | 0.001 | 0.001 | 0.004 | 0.003 | 0.002 | 16.1 | 0.462 |
| 8.0 | 0.231 | 0.009 | 0.005 | 0.002 | 0.001 | 0.001 | 0.003 | 0.002 | 0.001 | 14.2 | 0.4 |
| 8.2 | 0.302 | 0.011 | 0.006 | 0.002 | 0.001 | 0.001 | 0.004 | 0.002 | 0.001 | 14.5 | 0.405 |
| 8.4 | 0.258 | 0.010 | 0.010 | 0.002 | 0.001 | 0.001 | 0.004 | 0.002 | 0.002 | 16.1 | 0.456 |
| 8.6 | 0.160 | 0.006 | 0.013 | 0.002 | 0.001 | 0.001 | 0.003 | 0.002 | 0.001 | 16.6 | 0.474 |
| 8.8 | 0.107 | 0.004 | 0.012 | 0.002 | 0.001 | 0.000 | 0.002 | 0.002 | 0.001 | 15 | 0.433 |
| 9.0 | 0.085 | 0.003 | 0.008 | 0.001 | 0.001 | 0.000 | 0.002 | 0.001 | 0.001 | 12.5 | 0.364 |
| 9.2 | 0.089 | 0.003 | 0.006 | 0.001 | 0.001 | 0.001 | 0.002 | 0.001 | 0.000 | 11.1 | 0.33 |
| 9.4 | 0.085 | 0.003 | 0.006 | 0.001 | 0.001 | 0.001 | 0.003 | 0.001 | 0.000 | 11.5 | 0.349 |
| 9.6 | 0.065 | 0.002 | 0.008 | 0.001 | 0.001 | 0.001 | 0.003 | 0.001 | 0.001 | 12.6 | 0.386 |
| 9.8 | 0.053 | 0.002 | 0.009 | 0.001 | 0.001 | 0.001 | 0.003 | 0.001 | 0.001 | 12.7 | 0.391 |
| 10.0 | 0.043 | 0.001 | 0.008 | 0.001 | 0.001 | 0.001 | 0.002 | 0.001 | 0.000 | 11.5 | 0.358 |
| 10.2 | 0.026 | 0.001 | 0.006 | 0.001 | 0.000 | 0.000 | 0.002 | 0.001 | 0.000 | 9.65 | 0.304 |
| 10.4 | 0.010 | 0.000 | 0.005 | 0.001 | 0.000 | 0.000 | 0.001 | 0.000 | 0.000 | 7.88 | 0.248 |
| 10.6 | 0.002 | 0.000 | 0.005 | 0.001 | 0.000 | 0.000 | 0.001 | 0.000 | 0.000 | 6.64 | 0.206 |
| 10.8 | 0.000 | 0.000 | 0.005 | 0.001 | 0.000 | 0.000 | 0.001 | 0.000 | 0.000 | 6 | 0.182 |
| 11.0 | 0.000 | 0.000 | 0.005 | 0.001 | 0.000 | 0.000 | 0.000 | 0.000 | 0.000 | 5.74 | 0.173 |
| 11.2 | 0.000 | 0.000 | 0.005 | 0.001 | 0.000 | 0.000 | 0.000 | 0.000 | 0.000 | 5.95 | 0.179 |
| 11.4 | 0.000 | 0.000 | 0.006 | 0.001 | 0.000 | 0.000 | 0.001 | 0.000 | 0.000 | 6.89 | 0.209 |
| 11.6 | 0.000 | 0.000 | 0.008 | 0.001 | 0.000 | 0.000 | 0.001 | 0.000 | 0.000 | 8.27 | 0.251 |
| 11.8 | 0.000 | 0.000 | 0.008 | 0.001 | 0.000 | 0.000 | 0.001 | 0.001 | 0.000 | 9.63 | 0.294 |
| 12.0 | 0.000 | 0.000 | 0.011 | 0.001 | 0.000 | 0.000 | 0.001 | 0.001 | 0.000 | 10.4 | 0.321 |
| 12.2 | 0.000 | 0.000 | 0.010 | 0.001 | 0.000 | 0.000 | 0.001 | 0.000 | 0.000 | 9.71 | 0.301 |
| 12.4 | 0.000 | 0.000 | 0.007 | 0.000 | 0.000 | 0.000 | 0.001 | 0.000 | 0.000 | 7.22 | 0.226 |
| 12.6 | 0.000 | 0.000 | 0.003 | 0.000 | 0.000 | 0.000 | 0.001 | 0.000 | 0.000 | 4 | 0.126 |
| 29.2 | 0.000 | 0.000 | 0.000 | 0.000 | 0.006 | 0.000 | 0.000 | 0.000 | 0.000 | 57.6 | 0.76 |
| 29.4 | 0.000 | 0.000 | 0.000 | 0.000 | 0.070 | 0.000 | 0.000 | 0.000 | 0.000 | 194 | 2.57 |
| 29.6 | 0.000 | 0.000 | 0.000 | 0.000 | 0.302 | 0.000 | 0.000 | 0.000 | 0.000 | 414 | 5.47 |
| 29.8 | 0.000 | 0.000 | 0.000 | 0.000 | 0.521 | 0.000 | 0.000 | 0.000 | 0.000 | 568 | 7.5 |
| 30.0 | 0.000 | 0.000 | 0.000 | 0.000 | 0.430 | 0.000 | 0.000 | 0.000 | 0.000 | 510 | 6.73 |
| 30.2 | 0.000 | 0.000 | 0.000 | 0.000 | 0.168 | 0.000 | 0.000 | 0.000 | 0.000 | 298 | 3.94 |
| 30.4 | 0.000 | 0.000 | 0.000 | 0.000 | 0.019 | 0.000 | 0.000 | 0.000 | 0.000 | 110 | 1.46 |

The peaks at 1.5 keV are below. A peak's place in LAK is the energy that has the same share of the electrons above it.

| Phase | Binding energy (eV) | In LAK (eV) | Height (b/eV per atom) | Made of |
| --- | --- | --- | --- | --- |
| S27 | 2.0 ± 0.1 | 2.1 | 11.6 | Si p 37%, Ti d 28%, Ti p 14% |
| S27 | 3.6 ± 0.2 | 3.8 | 14.1 | Si p 36%, Ti d 17%, Ti p 16%, Si s 13% |
| S27 | 5.6 ± 0.2 | 5.8 | 17.3 | Si s 26%, Ti p 24%, Sc p 14%, Ti s 10% |
| S27 | 7.6 ± 0.2 | 7.8 | 17.3 | Si s 51%, Ti s 19%, Ti p 12% |
| S27 | 8.5 ± 0.2 | 8.7 | 16.6 | Si s 59%, Ti s 14% |
| S27 | 9.7 ± 0.2 | 9.9 | 12.8 | Si s 58%, Ti s 16% |
| S27 | 12.0 ± 0.4 | 12.4 | 10.4 | Si s 85% |
| S27 | 29.8 ± 0.5 | 30.3 | 568 | Sc p 100% |

### H2, a competing phase

In r²SCAN, on a 8×8×6 mesh, the highest filled level is at -8.9131 eV. The settings and the last cycles are below, and then, as a sample of VASP's projections, those of the highest filled band at the first k-point. The atoms are 4 H, in that order.

```
ENCUT = 500
ISMEAR = 0
SIGMA = 0.03
METAGGA = R2SCAN
LORBIT = 1
RWIGS = 0.6

       N       E                     dE             d eps       ncg     rms          rms(c)
DAV:   4    -0.137832353846E+02    0.96618E-06   -0.29252E-06  5079   0.148E-02    0.222E-03
DAV:   5    -0.137832340456E+02    0.13390E-05   -0.73772E-07  3707   0.659E-03
   1 F= -.13783234E+02 E0= -.13783234E+02  d E =-.220361E-19

band     2 # energy   -8.95837539 # occ.  2.00000000
ion      s     py     pz     px    dxy    dyz    dz2    dxz  x2-y2    tot
    1  0.152  0.001  0.003  0.002  0.000  0.000  0.000  0.000  0.000  0.159
    2  0.152  0.001  0.003  0.002  0.000  0.000  0.000  0.000  0.000  0.159
    3  0.152  0.001  0.003  0.002  0.000  0.000  0.000  0.000  0.000  0.159
    4  0.152  0.001  0.003  0.002  0.000  0.000  0.000  0.000  0.000  0.159
tot    0.608  0.005  0.014  0.006  0.001  0.001  0.000  0.001  0.000  0.636
```

In LAK, on a 8×8×6 mesh, the highest filled level is at -9.0141 eV. The settings and the last cycles are below, and then, as a sample of VASP's projections, those of the highest filled band at the first k-point. The atoms are 4 H, in that order.

```
ENCUT = 500
ISMEAR = 0
SIGMA = 0.03
METAGGA = LAK
LORBIT = 1
RWIGS = 0.6

       N       E                     dE             d eps       ncg     rms          rms(c)
DAV:   5    -0.139256666020E+02   -0.22934E-04   -0.70133E-06  3746   0.219E-02    0.931E-04
DAV:   6    -0.139256672088E+02   -0.60681E-06   -0.24879E-07  2854   0.323E-03
   1 F= -.13925667E+02 E0= -.13925667E+02  d E =-.437851E-11

band     2 # energy   -9.06073425 # occ.  2.00000000
ion      s     py     pz     px    dxy    dyz    dz2    dxz  x2-y2    tot
    1  0.152  0.001  0.003  0.002  0.000  0.000  0.000  0.000  0.000  0.159
    2  0.152  0.001  0.003  0.002  0.000  0.000  0.000  0.000  0.000  0.159
    3  0.152  0.001  0.003  0.002  0.000  0.000  0.000  0.000  0.000  0.159
    4  0.152  0.001  0.003  0.002  0.000  0.000  0.000  0.000  0.000  0.159
tot    0.607  0.005  0.014  0.006  0.001  0.001  0.000  0.001  0.000  0.636
```

The filled states of r²SCAN, per eV and atom, summed from VASP's projections with a Gaussian of standard deviation 0.15 eV, and the two spectra in barns per eV and atom, are below. Rows with next to no filled states are left out.

| Binding energy (eV) | H s | H p | At 1.5 keV | At 6 keV |
| --- | --- | --- | --- | --- |
| -0.4 | 0.002 | 0.000 | 0.223 | 0.00199 |
| -0.2 | 0.041 | 0.002 | 0.889 | 0.00796 |
| 0.0 | 0.274 | 0.011 | 2.17 | 0.0194 |
| 0.2 | 0.574 | 0.023 | 3.43 | 0.0307 |
| 0.4 | 0.591 | 0.023 | 3.79 | 0.0339 |
| 0.6 | 0.449 | 0.017 | 3.2 | 0.0287 |
| 0.8 | 0.274 | 0.010 | 2.31 | 0.0207 |
| 1.0 | 0.203 | 0.007 | 1.6 | 0.0144 |
| 1.2 | 0.142 | 0.005 | 1.14 | 0.0102 |
| 1.4 | 0.105 | 0.004 | 0.832 | 0.00745 |
| 1.6 | 0.084 | 0.003 | 0.605 | 0.00541 |
| 1.8 | 0.051 | 0.002 | 0.401 | 0.00359 |
| 2.0 | 0.027 | 0.001 | 0.221 | 0.00198 |
| 2.2 | 0.006 | 0.000 | 0.0909 | 0.000814 |

The peaks at 1.5 keV are below. A peak's place in LAK is the energy that has the same share of the electrons above it.

| Phase | Binding energy (eV) | In LAK (eV) | Height (b/eV per atom) | Made of |
| --- | --- | --- | --- | --- |
| H2 | 0.4 ± <0.1 | 0.4 | 3.79 | H s 100% |

### ScH3, a competing phase

In r²SCAN, on a 8×8×6 mesh, the Fermi level is at 5.7238 eV. The settings and the last cycles are below, and then, as a sample of VASP's projections, those of the highest filled band at the first k-point. The atoms are 18 H, 6 Sc, in that order.

```
ENCUT = 500
ISMEAR = 0
SIGMA = 0.1
METAGGA = R2SCAN
LORBIT = 1
RWIGS = 0.6 1.45

       N       E                     dE             d eps       ncg     rms          rms(c)
DAV:   6    -0.159618385233E+03    0.97819E-04   -0.38037E-04  8688   0.205E-01    0.971E-03
DAV:   7    -0.159618383847E+03    0.13865E-05   -0.18415E-05  5440   0.565E-02
   1 F= -.15961838E+03 E0= -.15961619E+03  d E =-.438500E-02

band    42 # energy    5.36109853 # occ.  1.99999971
ion      s     py     pz     px    dxy    dyz    dz2    dxz  x2-y2  fy3x2   fxyz   fyz2    fz3   fxz2   fzx2    fx3    tot
    1  0.000  0.000  0.000  0.001  0.000  0.000  0.000  0.000  0.000  0.000  0.000  0.000  0.000  0.000  0.000  0.000  0.001
    2  0.000  0.001  0.000  0.000  0.000  0.000  0.000  0.000  0.000  0.000  0.000  0.000  0.000  0.000  0.000  0.000  0.001
    3  0.000  0.000  0.000  0.001  0.000  0.000  0.000  0.000  0.000  0.000  0.000  0.000  0.000  0.000  0.000  0.000  0.001
    4  0.000  0.000  0.000  0.001  0.000  0.000  0.000  0.000  0.000  0.000  0.000  0.000  0.000  0.000  0.000  0.000  0.001
    5  0.000  0.001  0.000  0.000  0.000  0.000  0.000  0.000  0.000  0.000  0.000  0.000  0.000  0.000  0.000  0.000  0.001
    6  0.000  0.000  0.000  0.001  0.000  0.000  0.000  0.000  0.000  0.000  0.000  0.000  0.000  0.000  0.000  0.000  0.001
    7  0.000  0.000  0.000  0.001  0.000  0.000  0.000  0.000  0.000  0.000  0.000  0.000  0.000  0.000  0.000  0.000  0.001
    8  0.000  0.001  0.000  0.000  0.000  0.000  0.000  0.000  0.000  0.000  0.000  0.000  0.000  0.000  0.000  0.000  0.001
    9  0.000  0.000  0.000  0.001  0.000  0.000  0.000  0.000  0.000  0.000  0.000  0.000  0.000  0.000  0.000  0.000  0.001
   10  0.000  0.000  0.000  0.001  0.000  0.000  0.000  0.000  0.000  0.000  0.000  0.000  0.000  0.000  0.000  0.000  0.001
   11  0.000  0.001  0.000  0.000  0.000  0.000  0.000  0.000  0.000  0.000  0.000  0.000  0.000  0.000  0.000  0.000  0.001
   12  0.000  0.000  0.000  0.001  0.000  0.000  0.000  0.000  0.000  0.000  0.000  0.000  0.000  0.000  0.000  0.000  0.001
   13  0.000  0.000  0.000  0.000  0.000  0.000  0.000  0.000  0.000  0.000  0.000  0.000  0.000  0.000  0.000  0.000  0.000
   14  0.000  0.000  0.000  0.000  0.000  0.000  0.000  0.000  0.000  0.000  0.000  0.000  0.000  0.000  0.000  0.000  0.000
   15  0.001  0.000  0.002  0.000  0.000  0.000  0.000  0.000  0.000  0.000  0.000  0.000  0.000  0.000  0.000  0.000  0.002
   16  0.001  0.000  0.002  0.000  0.000  0.000  0.000  0.000  0.000  0.000  0.000  0.000  0.000  0.000  0.000  0.000  0.002
   17  0.001  0.000  0.002  0.000  0.000  0.000  0.000  0.000  0.000  0.000  0.000  0.000  0.000  0.000  0.000  0.000  0.002
   18  0.001  0.000  0.002  0.000  0.000  0.000  0.000  0.000  0.000  0.000  0.000  0.000  0.000  0.000  0.000  0.000  0.002
   19  0.000  0.000  0.000  0.001  0.001  0.021  0.000  0.064  0.004  0.000  0.000  0.000  0.000  0.000  0.000  0.000  0.092
   20  0.000  0.001  0.000  0.000  0.005  0.085  0.000  0.000  0.000  0.000  0.000  0.000  0.000  0.000  0.000  0.000  0.092
   21  0.000  0.000  0.000  0.001  0.001  0.021  0.000  0.064  0.004  0.000  0.000  0.000  0.000  0.000  0.000  0.000  0.092
   22  0.000  0.000  0.000  0.001  0.001  0.021  0.000  0.064  0.004  0.000  0.000  0.000  0.000  0.000  0.000  0.000  0.092
   23  0.000  0.001  0.000  0.000  0.005  0.085  0.000  0.000  0.000  0.000  0.000  0.000  0.000  0.000  0.000  0.000  0.092
   24  0.000  0.000  0.000  0.001  0.001  0.021  0.000  0.064  0.004  0.000  0.000  0.000  0.000  0.000  0.000  0.000  0.092
tot    0.002  0.009  0.006  0.009  0.016  0.255  0.000  0.255  0.016  0.000  0.001  0.000  0.000  0.000  0.001  0.000  0.574
```

In LAK, on a 8×8×6 mesh, the Fermi level is at 5.9453 eV. The settings and the last cycles are below, and then, as a sample of VASP's projections, those of the highest filled band at the first k-point. The atoms are 18 H, 6 Sc, in that order.

```
ENCUT = 500
ISMEAR = 0
SIGMA = 0.1
METAGGA = LAK
LORBIT = 1
RWIGS = 0.6 1.45

       N       E                     dE             d eps       ncg     rms          rms(c)
DAV:   7    -0.978745740092E+02   -0.13709E-04   -0.24886E-04  7480   0.106E-01    0.192E-02
DAV:   8    -0.978745664507E+02    0.75585E-05   -0.14411E-05  5440   0.783E-02
   1 F= -.97874566E+02 E0= -.97873678E+02  d E =-.177766E-02

band    42 # energy    5.67906455 # occ.  1.99983328
ion      s     py     pz     px    dxy    dyz    dz2    dxz  x2-y2  fy3x2   fxyz   fyz2    fz3   fxz2   fzx2    fx3    tot
    1  0.000  0.000  0.000  0.001  0.000  0.000  0.000  0.000  0.000  0.000  0.000  0.000  0.000  0.000  0.000  0.000  0.001
    2  0.000  0.001  0.000  0.000  0.000  0.000  0.000  0.000  0.000  0.000  0.000  0.000  0.000  0.000  0.000  0.000  0.001
    3  0.000  0.000  0.000  0.001  0.000  0.000  0.000  0.000  0.000  0.000  0.000  0.000  0.000  0.000  0.000  0.000  0.001
    4  0.000  0.000  0.000  0.001  0.000  0.000  0.000  0.000  0.000  0.000  0.000  0.000  0.000  0.000  0.000  0.000  0.001
    5  0.000  0.001  0.000  0.000  0.000  0.000  0.000  0.000  0.000  0.000  0.000  0.000  0.000  0.000  0.000  0.000  0.001
    6  0.000  0.000  0.000  0.001  0.000  0.000  0.000  0.000  0.000  0.000  0.000  0.000  0.000  0.000  0.000  0.000  0.001
    7  0.000  0.000  0.000  0.001  0.000  0.000  0.000  0.000  0.000  0.000  0.000  0.000  0.000  0.000  0.000  0.000  0.001
    8  0.000  0.001  0.000  0.000  0.000  0.000  0.000  0.000  0.000  0.000  0.000  0.000  0.000  0.000  0.000  0.000  0.001
    9  0.000  0.000  0.000  0.001  0.000  0.000  0.000  0.000  0.000  0.000  0.000  0.000  0.000  0.000  0.000  0.000  0.001
   10  0.000  0.000  0.000  0.001  0.000  0.000  0.000  0.000  0.000  0.000  0.000  0.000  0.000  0.000  0.000  0.000  0.001
   11  0.000  0.001  0.000  0.000  0.000  0.000  0.000  0.000  0.000  0.000  0.000  0.000  0.000  0.000  0.000  0.000  0.001
   12  0.000  0.000  0.000  0.001  0.000  0.000  0.000  0.000  0.000  0.000  0.000  0.000  0.000  0.000  0.000  0.000  0.001
   13  0.000  0.000  0.000  0.000  0.000  0.000  0.000  0.000  0.000  0.000  0.000  0.000  0.000  0.000  0.000  0.000  0.000
   14  0.000  0.000  0.000  0.000  0.000  0.000  0.000  0.000  0.000  0.000  0.000  0.000  0.000  0.000  0.000  0.000  0.000
   15  0.001  0.000  0.002  0.000  0.000  0.000  0.000  0.000  0.000  0.000  0.000  0.000  0.000  0.000  0.000  0.000  0.002
   16  0.001  0.000  0.002  0.000  0.000  0.000  0.000  0.000  0.000  0.000  0.000  0.000  0.000  0.000  0.000  0.000  0.002
   17  0.001  0.000  0.002  0.000  0.000  0.000  0.000  0.000  0.000  0.000  0.000  0.000  0.000  0.000  0.000  0.000  0.002
   18  0.001  0.000  0.002  0.000  0.000  0.000  0.000  0.000  0.000  0.000  0.000  0.000  0.000  0.000  0.000  0.000  0.002
   19 -0.000  0.000  0.000  0.001  0.001  0.022  0.000  0.065  0.004  0.000  0.000  0.000  0.000  0.000  0.000  0.000  0.093
   20 -0.000  0.001  0.000  0.000  0.005  0.087  0.000  0.000  0.000  0.000  0.000  0.000  0.000  0.000  0.000  0.000  0.093
   21  0.000  0.000  0.000  0.001  0.001  0.022  0.000  0.065  0.004  0.000  0.000  0.000  0.000  0.000  0.000  0.000  0.093
   22  0.000  0.000  0.000  0.001  0.001  0.022  0.000  0.065  0.004  0.000  0.000  0.000  0.000  0.000  0.000  0.000  0.093
   23  0.000  0.001  0.000  0.000  0.005  0.087  0.000  0.000  0.000  0.000  0.000  0.000  0.000  0.000  0.000  0.000  0.093
   24  0.000  0.000  0.000  0.001  0.001  0.022  0.000  0.065  0.004  0.000  0.000  0.000  0.000  0.000  0.000  0.000  0.093
tot    0.002  0.009  0.006  0.009  0.015  0.260  0.000  0.260  0.015  0.000  0.001  0.000  0.000  0.000  0.001  0.000  0.581
```

The filled states of r²SCAN, per eV and atom, summed from VASP's projections with a Gaussian of standard deviation 0.15 eV, and the two spectra in barns per eV and atom, are below. Rows with next to no filled states are left out.

| Binding energy (eV) | H s | Sc s | Sc p | Sc d | Sc f | At 1.5 keV | At 6 keV |
| --- | --- | --- | --- | --- | --- | --- | --- |
| -0.2 | 0.001 | 0.000 | 0.000 | 0.002 | 0.000 | 0.173 | 0.000771 |
| 0.0 | 0.003 | 0.000 | 0.000 | 0.005 | 0.000 | 0.316 | 0.00141 |
| 0.2 | 0.003 | 0.000 | 0.000 | 0.006 | 0.000 | 0.396 | 0.00177 |
| 0.4 | 0.004 | 0.000 | 0.000 | 0.005 | 0.001 | 0.443 | 0.00205 |
| 0.6 | 0.007 | 0.000 | 0.000 | 0.007 | 0.001 | 0.52 | 0.00253 |
| 0.8 | 0.007 | 0.000 | 0.000 | 0.008 | 0.001 | 0.614 | 0.00311 |
| 1.0 | 0.007 | 0.000 | 0.000 | 0.008 | 0.001 | 0.779 | 0.00419 |
| 1.2 | 0.012 | 0.000 | 0.000 | 0.014 | 0.002 | 1.08 | 0.00639 |
| 1.4 | 0.015 | 0.000 | 0.000 | 0.017 | 0.002 | 1.45 | 0.00979 |
| 1.6 | 0.018 | 0.000 | 0.000 | 0.022 | 0.002 | 1.85 | 0.014 |
| 1.8 | 0.022 | 0.000 | 0.001 | 0.026 | 0.002 | 2.22 | 0.0183 |
| 2.0 | 0.023 | 0.000 | 0.001 | 0.026 | 0.002 | 2.62 | 0.0232 |
| 2.2 | 0.030 | 0.000 | 0.001 | 0.033 | 0.003 | 3.1 | 0.029 |
| 2.4 | 0.031 | 0.000 | 0.001 | 0.035 | 0.003 | 3.65 | 0.0353 |
| 2.6 | 0.034 | 0.001 | 0.002 | 0.039 | 0.003 | 4.42 | 0.0445 |
| 2.8 | 0.045 | 0.001 | 0.002 | 0.049 | 0.003 | 5.62 | 0.0588 |
| 3.0 | 0.054 | 0.001 | 0.004 | 0.058 | 0.004 | 7.23 | 0.0787 |
| 3.2 | 0.069 | 0.001 | 0.005 | 0.073 | 0.004 | 9.29 | 0.105 |
| 3.4 | 0.076 | 0.002 | 0.007 | 0.080 | 0.004 | 12.3 | 0.145 |
| 3.6 | 0.103 | 0.002 | 0.012 | 0.102 | 0.005 | 16.7 | 0.205 |
| 3.8 | 0.138 | 0.003 | 0.022 | 0.123 | 0.006 | 20.7 | 0.263 |
| 4.0 | 0.128 | 0.003 | 0.022 | 0.108 | 0.005 | 21.5 | 0.28 |
| 4.2 | 0.101 | 0.002 | 0.019 | 0.084 | 0.003 | 19.8 | 0.261 |
| 4.4 | 0.088 | 0.002 | 0.019 | 0.070 | 0.002 | 18.2 | 0.244 |
| 4.6 | 0.078 | 0.002 | 0.019 | 0.058 | 0.002 | 17.9 | 0.249 |
| 4.8 | 0.082 | 0.003 | 0.022 | 0.057 | 0.002 | 18.3 | 0.268 |
| 5.0 | 0.077 | 0.003 | 0.021 | 0.053 | 0.001 | 18.2 | 0.279 |
| 5.2 | 0.059 | 0.003 | 0.019 | 0.033 | 0.001 | 18 | 0.283 |
| 5.4 | 0.066 | 0.002 | 0.026 | 0.025 | 0.001 | 18.8 | 0.303 |
| 5.6 | 0.068 | 0.004 | 0.028 | 0.022 | 0.001 | 19.1 | 0.329 |
| 5.8 | 0.052 | 0.005 | 0.020 | 0.017 | 0.001 | 17.5 | 0.34 |
| 6.0 | 0.040 | 0.006 | 0.014 | 0.013 | 0.000 | 15.9 | 0.354 |
| 6.2 | 0.043 | 0.009 | 0.014 | 0.013 | 0.000 | 15.5 | 0.387 |
| 6.4 | 0.038 | 0.009 | 0.011 | 0.011 | 0.000 | 15.9 | 0.424 |
| 6.6 | 0.041 | 0.011 | 0.012 | 0.011 | 0.000 | 16.3 | 0.458 |
| 6.8 | 0.038 | 0.012 | 0.011 | 0.009 | 0.000 | 16.2 | 0.471 |
| 7.0 | 0.032 | 0.011 | 0.009 | 0.007 | 0.000 | 15.4 | 0.465 |
| 7.2 | 0.031 | 0.012 | 0.009 | 0.006 | 0.000 | 14.9 | 0.464 |
| 7.4 | 0.030 | 0.012 | 0.008 | 0.005 | 0.000 | 14.3 | 0.456 |
| 7.6 | 0.025 | 0.011 | 0.006 | 0.003 | 0.000 | 13.3 | 0.433 |
| 7.8 | 0.022 | 0.011 | 0.006 | 0.002 | 0.000 | 12.3 | 0.409 |
| 8.0 | 0.020 | 0.010 | 0.005 | 0.002 | 0.000 | 11.5 | 0.392 |
| 8.2 | 0.019 | 0.010 | 0.004 | 0.001 | 0.000 | 10.8 | 0.377 |
| 8.4 | 0.017 | 0.010 | 0.004 | 0.001 | 0.000 | 9.92 | 0.353 |
| 8.6 | 0.014 | 0.008 | 0.003 | 0.001 | 0.000 | 9.09 | 0.33 |
| 8.8 | 0.015 | 0.010 | 0.003 | 0.000 | 0.000 | 8.44 | 0.313 |
| 9.0 | 0.012 | 0.008 | 0.002 | 0.000 | 0.000 | 7.59 | 0.287 |
| 9.2 | 0.010 | 0.007 | 0.001 | 0.000 | 0.000 | 6.65 | 0.257 |
| 9.4 | 0.009 | 0.007 | 0.001 | 0.000 | 0.000 | 5.73 | 0.225 |
| 9.6 | 0.007 | 0.006 | 0.001 | 0.000 | 0.000 | 4.64 | 0.185 |
| 9.8 | 0.005 | 0.004 | 0.000 | 0.000 | 0.000 | 3.34 | 0.135 |
| 10.0 | 0.003 | 0.002 | 0.000 | 0.000 | 0.000 | 1.96 | 0.0802 |
| 10.2 | 0.001 | 0.001 | 0.000 | 0.000 | 0.000 | 0.837 | 0.0346 |
| 28.8 | 0.000 | 0.000 | 0.006 | 0.000 | 0.000 | 263 | 3.47 |
| 29.0 | 0.000 | 0.000 | 0.233 | 0.000 | 0.000 | 1040 | 13.8 |
| 29.2 | 0.001 | 0.000 | 1.776 | 0.000 | 0.000 | 2360 | 31.2 |
| 29.4 | 0.004 | 0.000 | 3.254 | 0.000 | 0.000 | 3070 | 40.6 |
| 29.6 | 0.003 | 0.000 | 1.684 | 0.000 | 0.000 | 2320 | 30.6 |
| 29.8 | 0.001 | 0.000 | 0.242 | 0.000 | 0.000 | 1020 | 13.4 |
| 30.0 | 0.000 | 0.000 | 0.008 | 0.000 | 0.000 | 259 | 3.42 |

The peaks at 1.5 keV are below. A peak's place in LAK is the energy that has the same share of the electrons above it.

| Phase | Binding energy (eV) | In LAK (eV) | Height (b/eV per atom) | Made of |
| --- | --- | --- | --- | --- |
| ScH3 | 3.9 ± 0.1 | 4.0 | 21.6 | Sc p 55%, Sc d 31% |
| ScH3 | 29.4 ± 0.5 | 29.9 | 3070 | Sc p 100% |

### TiSi2, a competing phase

In r²SCAN, on a 11×11×6 mesh, the Fermi level is at 10.6640 eV. The settings and the last cycles are below, and then, as a sample of VASP's projections, those of the highest filled band at the first k-point. The atoms are 4 Si, 2 Ti, in that order.

```
ENCUT = 500
ISMEAR = 0
SIGMA = 0.1
METAGGA = R2SCAN
LORBIT = 1
RWIGS = 1.11 1.45

       N       E                     dE             d eps       ncg     rms          rms(c)
DAV:   7    -0.686784172814E+02   -0.41190E-06   -0.15423E-04 18336   0.191E-01    0.194E-02
DAV:   8    -0.686784147633E+02    0.25181E-05   -0.28959E-05 11256   0.795E-02
   1 F= -.68678415E+02 E0= -.68674540E+02  d E =-.774980E-02

band    19 # energy    8.45746974 # occ.  2.00000000
ion      s     py     pz     px    dxy    dyz    dz2    dxz  x2-y2  fy3x2   fxyz   fyz2    fz3   fxz2   fzx2    fx3    tot
    1  0.043  0.001  0.000  0.000  0.000  0.000  0.001  0.000  0.003  0.000  0.000  0.000  0.000  0.000  0.000  0.000  0.048
    2  0.043  0.001  0.000  0.000  0.000  0.000  0.001  0.000  0.003  0.000  0.000  0.000  0.000  0.000  0.000  0.000  0.048
    3  0.019  0.072  0.000  0.000  0.000  0.000  0.003  0.000  0.004  0.001  0.000  0.000  0.000  0.000  0.000  0.000  0.099
    4  0.019  0.072  0.000  0.000  0.000  0.000  0.003  0.000  0.004  0.001  0.000  0.000  0.000  0.000  0.000  0.000  0.099
    5  0.006  0.028  0.000  0.000  0.000  0.000  0.005  0.000  0.116  0.000  0.000  0.003  0.000  0.000  0.000  0.000  0.160
    6  0.006  0.028  0.000  0.000  0.000  0.000  0.005  0.000  0.116  0.000  0.000  0.003  0.000  0.000  0.000  0.000  0.160
tot    0.135  0.202  0.000  0.000  0.000  0.000  0.019  0.000  0.248  0.002  0.000  0.007  0.000  0.000  0.000  0.000  0.613
```

In LAK, on a 11×11×6 mesh, the Fermi level is at 10.8339 eV. The settings and the last cycles are below, and then, as a sample of VASP's projections, those of the highest filled band at the first k-point. The atoms are 4 Si, 2 Ti, in that order.

```
ENCUT = 500
ISMEAR = 0
SIGMA = 0.1
METAGGA = LAK
LORBIT = 1
RWIGS = 1.11 1.45

       N       E                     dE             d eps       ncg     rms          rms(c)
DAV:   7    -0.269071326266E+02    0.38689E-05   -0.23844E-04 18760   0.207E-01    0.240E-02
DAV:   8    -0.269071377962E+02   -0.51697E-05   -0.24280E-05 11088   0.636E-02
   1 F= -.26907138E+02 E0= -.26903370E+02  d E =-.753563E-02

band    19 # energy    8.56540456 # occ.  2.00000000
ion      s     py     pz     px    dxy    dyz    dz2    dxz  x2-y2  fy3x2   fxyz   fyz2    fz3   fxz2   fzx2    fx3    tot
    1  0.041  0.001  0.000  0.000  0.000  0.000  0.002  0.000  0.003  0.000  0.000  0.000  0.000  0.000  0.000  0.000  0.047
    2  0.041  0.001  0.000  0.000  0.000  0.000  0.002  0.000  0.003  0.000  0.000  0.000  0.000  0.000  0.000  0.000  0.047
    3  0.018  0.071  0.000  0.000  0.000  0.000  0.003  0.000  0.004  0.001  0.000  0.000  0.000  0.000  0.000  0.000  0.098
    4  0.018  0.071  0.000  0.000  0.000  0.000  0.003  0.000  0.004  0.001  0.000  0.000  0.000  0.000  0.000  0.000  0.098
    5  0.005  0.029  0.000  0.000  0.000  0.000  0.004  0.000  0.117  0.000  0.000  0.003  0.000  0.000  0.000  0.000  0.158
    6  0.005  0.029  0.000  0.000  0.000  0.000  0.004  0.000  0.117  0.000  0.000  0.003  0.000  0.000  0.000  0.000  0.158
tot    0.130  0.201  0.000  0.000  0.000  0.000  0.017  0.000  0.249  0.002  0.000  0.007  0.000  0.000  0.000  0.000  0.607
```

The filled states of r²SCAN, per eV and atom, summed from VASP's projections with a Gaussian of standard deviation 0.15 eV, and the two spectra in barns per eV and atom, are below. Rows with next to no filled states are left out.

| Binding energy (eV) | Si s | Si p | Si d | Ti s | Ti p | Ti d | At 1.5 keV | At 6 keV |
| --- | --- | --- | --- | --- | --- | --- | --- | --- |
| -0.4 | 0.000 | 0.000 | 0.000 | 0.000 | 0.000 | 0.001 | 1.64 | 0.0153 |
| -0.2 | 0.000 | 0.003 | 0.001 | 0.000 | 0.000 | 0.017 | 5.53 | 0.0513 |
| 0.0 | 0.002 | 0.012 | 0.004 | 0.000 | 0.001 | 0.073 | 11.9 | 0.109 |
| 0.2 | 0.002 | 0.021 | 0.007 | 0.001 | 0.001 | 0.121 | 17.8 | 0.159 |
| 0.4 | 0.002 | 0.023 | 0.008 | 0.001 | 0.001 | 0.121 | 21.3 | 0.188 |
| 0.6 | 0.002 | 0.026 | 0.008 | 0.001 | 0.001 | 0.128 | 24.6 | 0.222 |
| 0.8 | 0.004 | 0.035 | 0.010 | 0.001 | 0.002 | 0.160 | 29.2 | 0.277 |
| 1.0 | 0.005 | 0.042 | 0.011 | 0.001 | 0.002 | 0.168 | 34.5 | 0.35 |
| 1.2 | 0.007 | 0.050 | 0.012 | 0.001 | 0.004 | 0.176 | 40.8 | 0.443 |
| 1.4 | 0.009 | 0.063 | 0.014 | 0.002 | 0.006 | 0.203 | 48.2 | 0.549 |
| 1.6 | 0.012 | 0.074 | 0.015 | 0.002 | 0.008 | 0.220 | 54.4 | 0.632 |
| 1.8 | 0.011 | 0.079 | 0.015 | 0.002 | 0.008 | 0.226 | 57.4 | 0.657 |
| 2.0 | 0.009 | 0.083 | 0.014 | 0.002 | 0.010 | 0.214 | 59.2 | 0.66 |
| 2.2 | 0.008 | 0.095 | 0.013 | 0.002 | 0.013 | 0.211 | 63.1 | 0.7 |
| 2.4 | 0.009 | 0.110 | 0.014 | 0.002 | 0.017 | 0.217 | 69.5 | 0.793 |
| 2.6 | 0.011 | 0.126 | 0.016 | 0.003 | 0.021 | 0.221 | 75.3 | 0.898 |
| 2.8 | 0.012 | 0.128 | 0.015 | 0.004 | 0.025 | 0.191 | 77.8 | 0.973 |
| 3.0 | 0.011 | 0.124 | 0.012 | 0.004 | 0.027 | 0.146 | 79.1 | 1.05 |
| 3.2 | 0.015 | 0.140 | 0.012 | 0.005 | 0.032 | 0.138 | 81 | 1.14 |
| 3.4 | 0.016 | 0.129 | 0.011 | 0.005 | 0.032 | 0.116 | 80.4 | 1.19 |
| 3.6 | 0.016 | 0.115 | 0.009 | 0.005 | 0.030 | 0.091 | 78.2 | 1.21 |
| 3.8 | 0.016 | 0.123 | 0.009 | 0.008 | 0.032 | 0.082 | 77.5 | 1.26 |
| 4.0 | 0.018 | 0.117 | 0.008 | 0.010 | 0.033 | 0.070 | 76 | 1.32 |
| 4.2 | 0.018 | 0.093 | 0.007 | 0.010 | 0.026 | 0.052 | 73 | 1.36 |
| 4.4 | 0.023 | 0.092 | 0.007 | 0.012 | 0.024 | 0.050 | 70.5 | 1.4 |
| 4.6 | 0.023 | 0.085 | 0.006 | 0.013 | 0.022 | 0.044 | 65.9 | 1.37 |
| 4.8 | 0.018 | 0.065 | 0.004 | 0.012 | 0.015 | 0.033 | 59.4 | 1.29 |
| 5.0 | 0.017 | 0.062 | 0.004 | 0.013 | 0.012 | 0.030 | 57.8 | 1.3 |
| 5.2 | 0.023 | 0.075 | 0.005 | 0.018 | 0.015 | 0.033 | 61.7 | 1.43 |
| 5.4 | 0.026 | 0.072 | 0.004 | 0.017 | 0.016 | 0.030 | 64.4 | 1.53 |
| 5.6 | 0.026 | 0.058 | 0.003 | 0.015 | 0.013 | 0.024 | 65 | 1.59 |
| 5.8 | 0.033 | 0.061 | 0.003 | 0.016 | 0.013 | 0.025 | 65.6 | 1.63 |
| 6.0 | 0.035 | 0.063 | 0.003 | 0.014 | 0.011 | 0.026 | 61.4 | 1.53 |
| 6.2 | 0.023 | 0.053 | 0.002 | 0.011 | 0.008 | 0.019 | 50 | 1.24 |
| 6.4 | 0.012 | 0.031 | 0.001 | 0.007 | 0.004 | 0.010 | 41.5 | 1.06 |
| 6.6 | 0.020 | 0.028 | 0.001 | 0.010 | 0.005 | 0.011 | 48.8 | 1.32 |
| 6.8 | 0.053 | 0.039 | 0.003 | 0.015 | 0.008 | 0.021 | 65.9 | 1.84 |
| 7.0 | 0.065 | 0.034 | 0.003 | 0.013 | 0.008 | 0.021 | 72.6 | 2.05 |
| 7.2 | 0.048 | 0.021 | 0.002 | 0.008 | 0.006 | 0.014 | 65 | 1.84 |
| 7.4 | 0.042 | 0.015 | 0.002 | 0.003 | 0.005 | 0.011 | 58 | 1.63 |
| 7.6 | 0.050 | 0.014 | 0.002 | 0.003 | 0.006 | 0.013 | 60.1 | 1.69 |
| 7.8 | 0.061 | 0.018 | 0.002 | 0.004 | 0.007 | 0.016 | 66.7 | 1.88 |
| 8.0 | 0.063 | 0.018 | 0.002 | 0.004 | 0.007 | 0.015 | 71.2 | 2.01 |
| 8.2 | 0.062 | 0.019 | 0.002 | 0.004 | 0.008 | 0.014 | 73.6 | 2.08 |
| 8.4 | 0.067 | 0.022 | 0.002 | 0.006 | 0.008 | 0.014 | 74.2 | 2.1 |
| 8.6 | 0.061 | 0.022 | 0.002 | 0.007 | 0.007 | 0.012 | 70.8 | 2.01 |
| 8.8 | 0.052 | 0.019 | 0.001 | 0.005 | 0.006 | 0.010 | 64.7 | 1.84 |
| 9.0 | 0.051 | 0.017 | 0.001 | 0.004 | 0.005 | 0.010 | 59.5 | 1.69 |
| 9.2 | 0.047 | 0.014 | 0.001 | 0.003 | 0.005 | 0.009 | 56.2 | 1.6 |
| 9.4 | 0.045 | 0.013 | 0.001 | 0.003 | 0.005 | 0.008 | 56.3 | 1.61 |
| 9.6 | 0.056 | 0.015 | 0.001 | 0.004 | 0.006 | 0.009 | 59.8 | 1.71 |
| 9.8 | 0.056 | 0.015 | 0.001 | 0.004 | 0.006 | 0.009 | 62.6 | 1.79 |
| 10.0 | 0.055 | 0.013 | 0.001 | 0.003 | 0.007 | 0.007 | 64.7 | 1.85 |
| 10.2 | 0.062 | 0.013 | 0.001 | 0.003 | 0.008 | 0.007 | 67.8 | 1.95 |
| 10.4 | 0.065 | 0.013 | 0.001 | 0.004 | 0.008 | 0.007 | 70.3 | 2.03 |
| 10.6 | 0.061 | 0.011 | 0.001 | 0.004 | 0.008 | 0.006 | 72.7 | 2.1 |
| 10.8 | 0.070 | 0.012 | 0.001 | 0.005 | 0.009 | 0.006 | 77.1 | 2.24 |
| 11.0 | 0.076 | 0.012 | 0.001 | 0.006 | 0.010 | 0.005 | 81.5 | 2.38 |
| 11.2 | 0.073 | 0.010 | 0.001 | 0.006 | 0.010 | 0.004 | 83.8 | 2.47 |
| 11.4 | 0.080 | 0.010 | 0.001 | 0.007 | 0.011 | 0.004 | 84 | 2.48 |
| 11.6 | 0.072 | 0.008 | 0.001 | 0.008 | 0.009 | 0.003 | 79.4 | 2.37 |
| 11.8 | 0.061 | 0.007 | 0.000 | 0.008 | 0.007 | 0.002 | 71.2 | 2.15 |
| 12.0 | 0.055 | 0.006 | 0.000 | 0.009 | 0.006 | 0.001 | 63.1 | 1.93 |
| 12.2 | 0.049 | 0.005 | 0.000 | 0.009 | 0.005 | 0.001 | 55.9 | 1.72 |
| 12.4 | 0.042 | 0.004 | 0.000 | 0.008 | 0.003 | 0.001 | 48.9 | 1.52 |
| 12.6 | 0.036 | 0.003 | 0.000 | 0.007 | 0.003 | 0.000 | 43.1 | 1.35 |
| 12.8 | 0.034 | 0.002 | 0.000 | 0.007 | 0.002 | 0.000 | 38.9 | 1.22 |
| 13.0 | 0.032 | 0.002 | 0.000 | 0.006 | 0.002 | 0.000 | 35.5 | 1.12 |
| 13.2 | 0.028 | 0.001 | 0.000 | 0.006 | 0.001 | 0.000 | 32.1 | 1.02 |
| 13.4 | 0.027 | 0.001 | 0.000 | 0.006 | 0.001 | 0.000 | 27.6 | 0.883 |
| 13.6 | 0.019 | 0.000 | 0.000 | 0.004 | 0.000 | 0.000 | 20.7 | 0.668 |
| 13.8 | 0.010 | 0.000 | 0.000 | 0.003 | 0.000 | 0.000 | 12.5 | 0.405 |
| 14.0 | 0.003 | 0.000 | 0.000 | 0.001 | 0.000 | 0.000 | 5.58 | 0.182 |
| 34.0 | 0.000 | 0.000 | 0.000 | 0.000 | 0.028 | 0.000 | 6.26 | 0.0892 |

The peaks at 1.5 keV are below. A peak's place in LAK is the energy that has the same share of the electrons above it.

| Phase | Binding energy (eV) | In LAK (eV) | Height (b/eV per atom) | Made of |
| --- | --- | --- | --- | --- |
| TiSi2 | 3.3 ± 0.1 | 3.4 | 81.1 | Si p 42%, Ti p 21%, Si s 17%, Ti d 15% |
| TiSi2 | 5.8 ± 0.2 | 6.0 | 65.6 | Si s 44%, Si p 24%, Ti s 17%, Ti p 11% |
| TiSi2 | 7.0 ± 0.2 | 7.2 | 72.6 | Si s 69%, Ti s 12%, Si p 11% |
| TiSi2 | 8.3 ± 0.2 | 8.5 | 74.3 | Si s 80% |
| TiSi2 | 11.3 ± 0.2 | 11.5 | 84.3 | Si s 84% |

### TiH2, a competing phase

In r²SCAN, on a 15×15×15 mesh, the Fermi level is at 8.0698 eV. The settings and the last cycles are below, and then, as a sample of VASP's projections, those of the highest filled band at the first k-point. The atoms are 2 H, 1 Ti, in that order.

```
ENCUT = 500
ISMEAR = 0
SIGMA = 0.1
METAGGA = R2SCAN
LORBIT = 1
RWIGS = 0.6 1.45

       N       E                     dE             d eps       ncg     rms          rms(c)
DAV:   4    -0.236983377110E+02   -0.21014E-03   -0.22477E-04  5316   0.224E-01    0.182E-02
DAV:   5    -0.236983399461E+02   -0.22351E-05   -0.15499E-05  5582   0.924E-02
   1 F= -.23698340E+02 E0= -.23693466E+02  d E =-.974854E-02

band     8 # energy    7.80048792 # occ.  1.99986045
ion      s     py     pz     px    dxy    dyz    dz2    dxz  x2-y2  fy3x2   fxyz   fyz2    fz3   fxz2   fzx2    fx3    tot
    1  0.000  0.003  0.007  0.000  0.000  0.000  0.000  0.000  0.000  0.000  0.000  0.000  0.000  0.000  0.000  0.000  0.010
    2  0.000  0.003  0.007  0.000  0.000  0.000  0.000  0.000  0.000  0.000  0.000  0.000  0.000  0.000  0.000  0.000  0.010
    3 -0.000  0.000  0.000  0.000  0.560  0.035  0.000  0.261  0.000  0.000  0.000  0.000  0.000  0.000  0.000  0.000  0.856
tot   -0.000  0.006  0.013  0.001  0.560  0.035  0.000  0.261  0.000  0.000  0.000  0.000  0.000  0.000  0.000  0.000  0.876
```

In LAK, on a 15×15×15 mesh, the Fermi level is at 8.3793 eV. The settings and the last cycles are below, and then, as a sample of VASP's projections, those of the highest filled band at the first k-point. The atoms are 2 H, 1 Ti, in that order.

```
ENCUT = 500
ISMEAR = 0
SIGMA = 0.1
METAGGA = LAK
LORBIT = 1
RWIGS = 0.6 1.45

       N       E                     dE             d eps       ncg     rms          rms(c)
DAV:   5    -0.119716796465E+02   -0.26410E-04   -0.68544E-05  5466   0.214E-01    0.122E-02
DAV:   6    -0.119716819477E+02   -0.23012E-05   -0.59958E-06  4564   0.416E-02
   1 F= -.11971682E+02 E0= -.11966947E+02  d E =-.946948E-02

band     9 # energy    8.30944306 # occ.  1.67676931
ion      s     py     pz     px    dxy    dyz    dz2    dxz  x2-y2  fy3x2   fxyz   fyz2    fz3   fxz2   fzx2    fx3    tot
    1  0.264  0.000  0.000  0.000  0.000  0.000  0.000  0.000  0.000  0.000  0.000  0.000  0.000  0.000  0.000  0.000  0.264
    2  0.264  0.000  0.000  0.000  0.000  0.000  0.000  0.000  0.000  0.000  0.000  0.000  0.000  0.000  0.000  0.000  0.264
    3  0.000  0.000  0.000  0.000  0.000  0.000  0.000  0.000  0.000  0.000  0.210  0.000  0.000  0.000  0.000  0.000  0.210
tot    0.528  0.000  0.000  0.000  0.000  0.000  0.000  0.000  0.000  0.000  0.210  0.000  0.000  0.000  0.000  0.000  0.738
```

The filled states of r²SCAN, per eV and atom, summed from VASP's projections with a Gaussian of standard deviation 0.15 eV, and the two spectra in barns per eV and atom, are below. Rows with next to no filled states are left out.

| Binding energy (eV) | H s | H p | Ti s | Ti p | Ti d | Ti f | At 1.5 keV | At 6 keV |
| --- | --- | --- | --- | --- | --- | --- | --- | --- |
| -0.4 | 0.000 | 0.000 | 0.000 | 0.000 | 0.004 | 0.000 | 3 | 0.0107 |
| -0.2 | 0.000 | 0.001 | 0.000 | 0.000 | 0.059 | 0.000 | 9.21 | 0.0332 |
| 0.0 | 0.000 | 0.004 | 0.000 | 0.002 | 0.211 | 0.001 | 17.4 | 0.0639 |
| 0.2 | 0.001 | 0.005 | 0.000 | 0.002 | 0.259 | 0.001 | 21.9 | 0.0833 |
| 0.4 | 0.001 | 0.003 | 0.000 | 0.003 | 0.195 | 0.002 | 21.3 | 0.0862 |
| 0.6 | 0.001 | 0.003 | 0.000 | 0.004 | 0.172 | 0.002 | 19.4 | 0.085 |
| 0.8 | 0.002 | 0.003 | 0.000 | 0.004 | 0.156 | 0.002 | 18.3 | 0.088 |
| 1.0 | 0.002 | 0.003 | 0.000 | 0.005 | 0.159 | 0.002 | 18.2 | 0.095 |
| 1.2 | 0.003 | 0.003 | 0.000 | 0.006 | 0.148 | 0.002 | 18.4 | 0.105 |
| 1.4 | 0.004 | 0.003 | 0.000 | 0.007 | 0.153 | 0.003 | 18.7 | 0.117 |
| 1.6 | 0.003 | 0.003 | 0.001 | 0.008 | 0.143 | 0.002 | 19 | 0.131 |
| 1.8 | 0.003 | 0.003 | 0.001 | 0.009 | 0.142 | 0.002 | 19.2 | 0.148 |
| 2.0 | 0.003 | 0.003 | 0.002 | 0.009 | 0.135 | 0.002 | 19 | 0.164 |
| 2.2 | 0.004 | 0.003 | 0.002 | 0.009 | 0.127 | 0.002 | 17.7 | 0.172 |
| 2.4 | 0.005 | 0.002 | 0.003 | 0.006 | 0.100 | 0.002 | 14.9 | 0.166 |
| 2.6 | 0.004 | 0.002 | 0.003 | 0.004 | 0.069 | 0.001 | 11.4 | 0.147 |
| 2.8 | 0.002 | 0.001 | 0.003 | 0.002 | 0.045 | 0.001 | 8.2 | 0.12 |
| 3.0 | 0.006 | 0.001 | 0.002 | 0.001 | 0.036 | 0.001 | 5.74 | 0.0884 |
| 3.2 | 0.007 | 0.001 | 0.001 | 0.001 | 0.024 | 0.002 | 3.77 | 0.0542 |
| 3.4 | 0.007 | 0.000 | 0.000 | 0.000 | 0.013 | 0.002 | 2.37 | 0.0267 |
| 3.6 | 0.007 | 0.000 | 0.000 | 0.000 | 0.012 | 0.002 | 1.87 | 0.0136 |
| 3.8 | 0.010 | 0.000 | 0.000 | 0.001 | 0.016 | 0.002 | 2.11 | 0.0121 |
| 4.0 | 0.014 | 0.000 | 0.000 | 0.001 | 0.022 | 0.003 | 2.6 | 0.0149 |
| 4.2 | 0.014 | 0.000 | 0.000 | 0.001 | 0.022 | 0.002 | 3.12 | 0.019 |
| 4.4 | 0.016 | 0.000 | 0.000 | 0.002 | 0.025 | 0.003 | 3.93 | 0.0258 |
| 4.6 | 0.024 | 0.000 | 0.000 | 0.003 | 0.035 | 0.004 | 5.12 | 0.0362 |
| 4.8 | 0.026 | 0.000 | 0.000 | 0.004 | 0.037 | 0.004 | 6.69 | 0.0514 |
| 5.0 | 0.034 | 0.000 | 0.000 | 0.006 | 0.047 | 0.004 | 9.21 | 0.0779 |
| 5.2 | 0.044 | 0.001 | 0.000 | 0.011 | 0.058 | 0.005 | 13.8 | 0.13 |
| 5.4 | 0.061 | 0.001 | 0.000 | 0.019 | 0.072 | 0.006 | 22.8 | 0.241 |
| 5.6 | 0.098 | 0.001 | 0.000 | 0.043 | 0.094 | 0.008 | 38.7 | 0.444 |
| 5.8 | 0.168 | 0.001 | 0.000 | 0.088 | 0.132 | 0.011 | 57.2 | 0.685 |
| 6.0 | 0.216 | 0.001 | 0.001 | 0.112 | 0.168 | 0.012 | 65.2 | 0.798 |
| 6.2 | 0.160 | 0.000 | 0.002 | 0.071 | 0.145 | 0.007 | 56.7 | 0.719 |
| 6.4 | 0.111 | 0.000 | 0.005 | 0.037 | 0.121 | 0.003 | 42.8 | 0.605 |
| 6.6 | 0.084 | 0.000 | 0.009 | 0.028 | 0.085 | 0.002 | 34.5 | 0.595 |
| 6.8 | 0.068 | 0.000 | 0.013 | 0.029 | 0.051 | 0.002 | 31.5 | 0.66 |
| 7.0 | 0.057 | 0.000 | 0.015 | 0.024 | 0.040 | 0.002 | 31 | 0.741 |
| 7.2 | 0.060 | 0.000 | 0.020 | 0.025 | 0.039 | 0.002 | 31.7 | 0.83 |
| 7.4 | 0.055 | 0.000 | 0.021 | 0.022 | 0.034 | 0.001 | 32.8 | 0.917 |
| 7.6 | 0.058 | 0.000 | 0.026 | 0.021 | 0.036 | 0.001 | 33.6 | 0.99 |
| 7.8 | 0.054 | 0.000 | 0.027 | 0.019 | 0.032 | 0.001 | 33.2 | 1.02 |
| 8.0 | 0.045 | 0.000 | 0.025 | 0.016 | 0.023 | 0.001 | 31.4 | 0.994 |
| 8.2 | 0.042 | 0.000 | 0.026 | 0.016 | 0.017 | 0.001 | 28.9 | 0.936 |
| 8.4 | 0.032 | 0.000 | 0.021 | 0.013 | 0.010 | 0.001 | 25.7 | 0.852 |
| 8.6 | 0.027 | 0.000 | 0.020 | 0.011 | 0.006 | 0.000 | 23.4 | 0.795 |
| 8.8 | 0.028 | 0.000 | 0.022 | 0.011 | 0.006 | 0.000 | 22.1 | 0.769 |
| 9.0 | 0.023 | 0.000 | 0.019 | 0.009 | 0.004 | 0.000 | 20.2 | 0.717 |
| 9.2 | 0.018 | 0.000 | 0.016 | 0.007 | 0.002 | 0.000 | 18.4 | 0.667 |
| 9.4 | 0.021 | 0.000 | 0.020 | 0.007 | 0.002 | 0.000 | 17.5 | 0.649 |
| 9.6 | 0.017 | 0.000 | 0.017 | 0.006 | 0.001 | 0.000 | 16.2 | 0.609 |
| 9.8 | 0.013 | 0.000 | 0.014 | 0.004 | 0.001 | 0.000 | 14.5 | 0.558 |
| 10.0 | 0.014 | 0.000 | 0.016 | 0.004 | 0.001 | 0.000 | 13.5 | 0.528 |
| 10.2 | 0.012 | 0.000 | 0.014 | 0.003 | 0.000 | 0.000 | 12.2 | 0.486 |
| 10.4 | 0.010 | 0.000 | 0.012 | 0.002 | 0.000 | 0.000 | 10.8 | 0.435 |
| 10.6 | 0.010 | 0.000 | 0.012 | 0.002 | 0.000 | 0.000 | 9.43 | 0.387 |
| 10.8 | 0.007 | 0.000 | 0.009 | 0.001 | 0.000 | 0.000 | 7.87 | 0.328 |
| 11.0 | 0.006 | 0.000 | 0.008 | 0.001 | 0.000 | 0.000 | 6.01 | 0.254 |
| 11.2 | 0.004 | 0.000 | 0.005 | 0.000 | 0.000 | 0.000 | 3.92 | 0.167 |
| 11.4 | 0.001 | 0.000 | 0.002 | 0.000 | 0.000 | 0.000 | 1.95 | 0.084 |

The peaks at 1.5 keV are below. A peak's place in LAK is the energy that has the same share of the electrons above it.

| Phase | Binding energy (eV) | In LAK (eV) | Height (b/eV per atom) | Made of |
| --- | --- | --- | --- | --- |
| TiH2 | 0.3 ± <0.1 | 0.3 | 22.1 | Ti d 93% |
| TiH2 | 6.0 ± 0.3 | 6.3 | 65.2 | Ti p 75%, Ti d 22% |

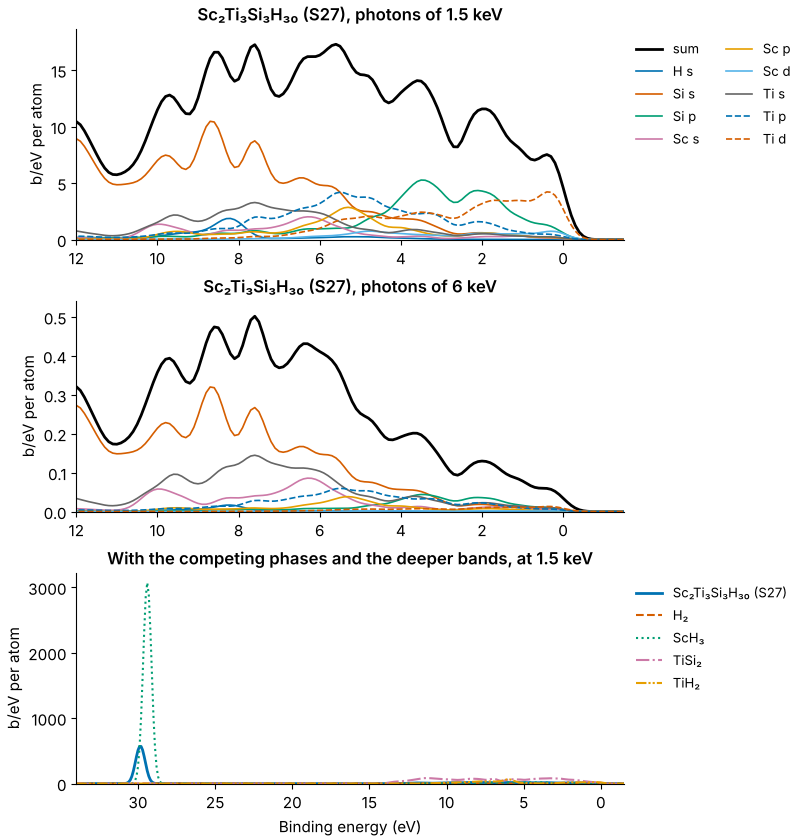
The valence photoemission of Sc2Ti3Si3H30 (S27) in r²SCAN without spin–orbit coupling, by orbital at two photon energies, and beside its competing phases. Each crystal's energies are counted from its own valence top, or Fermi level if it has no gap, and lines are drawn 0.6 eV wide. The first two panels are scaled to the upper band, so a deeper peak may run off them.

### Wall times

Each is the whole time from the start to the converged result. Like runs can differ several times over from one machine to another.

```
VASP, r²SCAN, valence states, Sc2Ti3Si3H30 (S27), 38 atoms, 500 eV, 11×8×2 k-points: 17.5 min on 16 virtual CPU cores (AMD EPYC)
VASP, LAK, valence states, Sc2Ti3Si3H30 (S27), 38 atoms, 500 eV, 11×8×2 k-points: 25.6 min on 16 virtual CPU cores (Intel(R) Xeon(R) Processor @ 2.80GHz)
VASP, r²SCAN, valence states, H2, 4 atoms, 500 eV, 8×8×6 k-points: 0.17 min on 16 virtual CPU cores (AMD EPYC)
VASP, LAK, valence states, H2, 4 atoms, 500 eV, 8×8×6 k-points: 0.23 min on 16 virtual CPU cores (AMD EPYC)
VASP, r²SCAN, valence states, ScH3, 24 atoms, 500 eV, 8×8×6 k-points: 2.1 min on 16 virtual CPU cores (AMD EPYC)
VASP, LAK, valence states, ScH3, 24 atoms, 500 eV, 8×8×6 k-points: 2.8 min on 16 virtual CPU cores (Intel(R) Xeon(R) Processor @ 2.80GHz)
VASP, r²SCAN, valence states, TiSi2, 6 atoms, 500 eV, 11×11×6 k-points: 1.1 min on 16 virtual CPU cores (Intel(R) Xeon(R) Processor)
VASP, LAK, valence states, TiSi2, 6 atoms, 500 eV, 11×11×6 k-points: 1.0 min on 16 virtual CPU cores (Intel(R) Xeon(R) Processor)
VASP, r²SCAN, valence states, TiH2, 3 atoms, 500 eV, 15×15×15 k-points: 0.23 min on 16 virtual CPU cores (AMD EPYC)
VASP, LAK, valence states, TiH2, 3 atoms, 500 eV, 15×15×15 k-points: 0.28 min on 16 virtual CPU cores (Intel(R) Xeon(R) Processor @ 2.80GHz)
```

## Native point defects in polymorph S27 of Sc₂Ti₃Si₃H₃₀

### The set-up

The host is state S27. Its space group is P1, with 38 atoms in its smallest cell.

Each defect is put in a supercell of 76 atoms, whose edges are 5.92, 5.92 and 26.31 Å and whose angles are 88.1°, 90.0° and 110.9°. A defect lies 5.92 Å from its nearest image. The supercell's vectors are the rows (1, −1, 0), (1, 1, 0) and (0, 0, 1) in the small cell's. The cell is held at the perfect crystal's size and shape, as suits a dilute defect, and all the atoms move, with no symmetry imposed.

The energies are from VASP in r²SCAN+rVV10, with plane waves to 330 eV and lighter PAW datasets than the crystal's own relaxation had, as is usual for supercells. The supercell's k-mesh is 4×4×1, with a Gaussian smearing of 0.1 eV. The atoms are relaxed on it. A mesh with one more point along each axis then gives the energies that are used, and the difference measures their error. VASP's output for the small cell, with these settings, ended as follows.

```
       N       E                     dE             d eps       ncg     rms          rms(c)
...
DAV:   7    -0.195115548539E+03    0.38766E-01   -0.12156E-01 17870   0.134E+00    0.876E-01
DAV:   8    -0.195116862638E+03   -0.13141E-02   -0.29290E-02 19850   0.778E-01    0.540E-01
DAV:   9    -0.195115941400E+03    0.92124E-03   -0.17115E-02 19400   0.605E-01    0.281E-01
DAV:  10    -0.195115009881E+03    0.93152E-03   -0.64307E-03 19520   0.288E-01    0.117E-01
DAV:  11    -0.195114915203E+03    0.94677E-04   -0.93498E-04 18720   0.120E-01    0.808E-02
DAV:  12    -0.195114830515E+03    0.84688E-04   -0.28666E-04 19090   0.788E-02    0.366E-02
DAV:  13    -0.195114795925E+03    0.34591E-04   -0.51435E-05 14570   0.403E-02    0.126E-02
DAV:  14    -0.195114783619E+03    0.12305E-04   -0.25402E-05 13240   0.230E-02
   1 F= -.19511478E+03 E0= -.19510041E+03  d E =-.287447E-01

  free  energy   TOTEN  =      -195.11478362 eV
  energy  without entropy=     -195.08603888  energy(sigma->0) =     -195.10041125
```

The perfect supercell's runs took 28 min of wall time on 16 CPU cores. VASP's last iterations for it, and its energy in eV, were these.

```
       N       E                     dE             d eps       ncg     rms          rms(c)
...
DAV:   2    -0.390859924671E+03   -0.56681E+00   -0.34470E+00  3936   0.608E+00    0.539E+00
DAV:   3    -0.390216501076E+03    0.64342E+00   -0.27127E+00  3856   0.378E+00    0.699E-01
DAV:   4    -0.390241164051E+03   -0.24663E-01   -0.94818E-02  3800   0.143E+00    0.599E-01
DAV:   5    -0.390236286339E+03    0.48777E-02   -0.19272E-02  3712   0.752E-01    0.175E-01
DAV:   6    -0.390236435736E+03   -0.14940E-03   -0.30144E-03  3760   0.238E-01    0.127E-01
DAV:   7    -0.390236431088E+03    0.46472E-05   -0.52034E-04  2968   0.132E-01
   1 F= -.39023643E+03 E0= -.39021376E+03  d E =-.453467E-01

  free  energy   TOTEN  =      -390.23643109 eV
  energy  without entropy=     -390.19108440  energy(sigma->0) =     -390.21375774
```

With the second sampling of k, which measures the error of the first, it gave this.

```
   1 F= -.39023708E+03 E0= -.39020894E+03  d E =-.562827E-01
```

With these settings the largest force in the small cell was 0.071 eV/Å, so its atoms were relaxed again, which left 0.054 eV/Å on a 10×7×2 mesh. All the work on the small cell took 7 min of wall time on 60 CPU cores. The perfect supercell's energy is −390.2138 eV, or −5.1344 eV per atom, against −195.1004/38 = −5.1342 from the small cell on that mesh. On the denser mesh the supercell's is −390.2089 eV, which is the one that the defects are compared with. The runs have no spin.

A defect's formation energy is

E_f = E_defect − E_perfect − Σ n_i μ_i,

where n_i atoms of element i are added from a reservoir at the chemical potential μ_i. With no gap to speak of in these runs, the electrons screen any charge, so only neutral cells are needed.

### The chemical potentials

The potentials must add up to the crystal's energy, and mustn't be so high that another phase would grow instead. From the competing phases that the structure search had relaxed in its learned potential, those that bound this region were picked, with the pure elements, and calculated with the supercells' settings. Each takes the form that that potential puts lowest at 0 K, or a nearly equal one, so molecular elements are solids or lone molecules with no thermal energy. A phase whose cell had already been relaxed in DFT, for the crystal's stability, keeps that cell, and only its atoms move.

VASP's last line for each phase is this, with the cell that it's for.

```
H2Ti1           1 F= -.21170366E+02 E0= -.21165597E+02  d E =-.953911E-02
Si4Ti2          1 F= -.63620683E+02 E0= -.63617215E+02  d E =-.693651E-02
Ti2             1 F= -.25398549E+02 E0= -.25394158E+02  d E =-.878273E-02
Sc2             1 F= -.22179520E+02 E0= -.22170399E+02  d E =-.182421E-01
Si2             1 F= -.17403130E+02 E0= -.17403130E+02  d E =-.161723E-09
H4              1 F= -.13595970E+02 E0= -.13595970E+02  d E =-.152886E-25
H18Sc6          1 F= -.14289253E+03 E0= -.14289253E+03  d E =-.407942E-48
```

A phase's energy is its E0 over its atoms, and its formation energy is that less the pure elements' in the same proportions. For the crystal that is −5.1342 − (0.0526 × (−11.0852) + 0.0789 × (−12.6971) + 0.0789 × (−8.7016) + 0.7895 × (−3.3990)) = −0.178 eV per atom.

| Phase | Space group | Energy (eV/atom) | Formation energy (eV/atom) | In the learned potential | Source |
|---|---|---|---|---|---|
| TiH₂ | I4/mmm | −7.0552 | −0.557 | −0.476 | DFT |
| TiSi₂ | Cmcm | −10.6029 | −0.569 | −0.496 | DFT |
| Ti | P6_3/mmc | −12.6971 | 0.000 | 0.000 | DFT |
| Sc | P6_3/mmc | −11.0852 | 0.000 | 0.000 | DFT |
| Si | Fd-3m | −8.7016 | 0.000 | 0.000 | DFT |
| H | P6_3/mmc | −3.3990 | 0.000 | 0.000 | DFT |
| ScH₃ | P6_3cm | −5.9539 | −0.633 | −0.546 | DFT |
| Sc₂Ti₃Si₃H₃₀ | P1 | −5.1342 | −0.178 |  | DFT |

With these settings the crystal lies 89 meV per atom above a mixture of TiH₂, TiSi₂, H and ScH₃, so no chemical potentials make it stable. A choice has to be made, and the one made here is to raise every other phase by those 89 meV per atom. The crystal then just touches that mixture, and the potentials can move only as far as the mixture's own can. This describes a metastable crystal that is kept from splitting, and a potential can exceed its pure element's by that much.

Writing Δμ for a potential less the pure element's, the crystal requires 0.0526 Δμ(Sc) + 0.0789 Δμ(Ti) + 0.0789 Δμ(Si) + 0.7895 Δμ(H) = −0.178 eV. The region's corners are these, in eV.

| Δμ(Sc) | Δμ(Ti) | Δμ(Si) | Phases that it touches |
|---|---|---|---|
| −2.44 | −1.58 | 0.07 | TiH₂, TiSi₂, H, ScH₃ |

So the neighbouring phases leave the potentials no room, and there is only one condition, fixed by those rival phases.

### Choosing each defect's site

The small cell has 38 distinct sites, and the widest corners of the atoms' Voronoi cells give 8 distinct voids. Its vectors are (3.356, 0.000, 0.002), (0.002, 4.874, 0.010) and (0.754, 0.450, 26.299) Å.

| Site | Fractional coordinates | In the small cell | Nearest atom (Å) |
|---|---|---|---|
| Sc1 | 0.663 0.444 0.161 | 1 |  |
| Sc2 | 0.599 0.488 0.439 | 1 |  |
| Ti1 | 0.154 0.951 0.196 | 1 |  |
| Ti2 | 0.629 0.208 0.308 | 1 |  |
| Ti3 | 0.108 0.985 0.400 | 1 |  |
| Si1 | 0.640 0.736 0.261 | 1 |  |
| Si2 | 0.144 0.413 0.243 | 1 |  |
| Si3 | 0.620 0.711 0.348 | 1 |  |
| H1 | 0.134 0.016 0.571 | 1 |  |
| H2 | 0.825 0.450 0.630 | 1 |  |
| H3 | 0.845 0.444 0.751 | 1 |  |
| H4 | 0.730 0.423 0.864 | 1 |  |
| H5 | 0.166 0.962 0.056 | 1 |  |
| H6 | 0.717 0.019 0.937 | 1 |  |
| H7 | 0.955 0.558 0.618 | 1 |  |
| H8 | 0.158 0.928 0.804 | 1 |  |
| H9 | 0.599 0.943 0.440 | 1 |  |
| H10 | 0.464 0.513 0.522 | 1 |  |
| H11 | 0.122 0.200 0.338 | 1 |  |
| H12 | 0.576 0.479 0.075 | 1 |  |
| H13 | 0.097 0.699 0.449 | 1 |  |
| H14 | 0.156 0.951 0.027 | 1 |  |
| H15 | 0.661 0.011 0.167 | 1 |  |
| H16 | 0.694 0.512 0.522 | 1 |  |
| H17 | 0.465 0.943 0.673 | 1 |  |
| H18 | 0.281 0.035 0.816 | 1 |  |
| H19 | 0.851 0.923 0.923 | 1 |  |
| H20 | 0.209 0.410 0.976 | 1 |  |
| H21 | 0.600 0.533 0.854 | 1 |  |
| H22 | 0.336 0.050 0.686 | 1 |  |
| H23 | 0.947 0.539 0.732 | 1 |  |
| H24 | 0.793 0.435 0.075 | 1 |  |
| H25 | 0.116 0.000 0.543 | 1 |  |
| H26 | 0.097 0.261 0.449 | 1 |  |
| H27 | 0.168 0.692 0.142 | 1 |  |
| H28 | 0.612 0.204 0.382 | 1 |  |
| H29 | 0.355 0.517 0.967 | 1 |  |
| H30 | 0.166 0.216 0.140 | 1 |  |
| void 1 | 0.670 0.928 0.752 | 1 | 2.17 |
| void 2 | 0.222 0.256 0.902 | 1 | 2.1 |
| void 3 | 0.659 0.196 0.013 | 1 | 2.09 |
| void 4 | 0.130 0.816 0.305 | 1 | 2.08 |
| void 5 | 0.137 0.968 0.274 | 1 | 2.06 |
| void 6 | 0.129 0.592 0.312 | 1 | 2.03 |
| void 7 | 0.456 0.454 0.693 | 1 | 2.03 |
| void 8 | 0.444 0.762 0.743 | 1 | 2.02 |

Every vacancy, interstitial and antisite was first relaxed, shaken and neutral, in the potential PET-MAD, with the far atoms held, and the lowest site of each kind went on to DFT. Cations and anions were put on one another's sites only where their electronegativities are close. The table gives the energy that it returned for each, in eV, with a star where the relaxation hadn't ended. The perfect supercell's was −328.140.

| Defect | Sites | Chosen |
|---|---|---|
| Sc vacancy | Sc1 −319.839; Sc2 −320.030* | Sc2 |
| Sc interstitial | void 1 −332.315*; void 2 −332.158*; void 3 −332.216*; void 4 −333.070*; void 5 −332.548*; void 6 −332.500; void 7 −331.835*; void 8 −331.972* | void 4 |
| Sc-on-Ti antisite | Ti1 −326.102; Ti2 −326.037; Ti3 −326.446 | Ti3 |
| Sc-on-Si antisite | Si1 −326.007*; Si2 −324.992*; Si3 −327.721* | Si3 |
| Ti vacancy | Ti1 −318.179; Ti2 −317.483; Ti3 −319.116 | Ti3 |
| Ti interstitial | void 1 −333.496*; void 2 −333.510*; void 3 −333.813*; void 4 −335.504; void 5 −335.319; void 6 −335.520; void 7 −333.318*; void 8 −333.483* | void 6 |
| Ti-on-Sc antisite | Sc1 −329.248; Sc2 −329.449 | Sc2 |
| Ti-on-Si antisite | Si1 −328.359*; Si2 −327.484*; Si3 −330.056* | Si3 |
| Si vacancy | Si1 −321.139; Si2 −321.172; Si3 −321.637* | Si3 |
| Si interstitial | void 1 −329.136*; void 2 −330.958*; void 3 −332.260*; void 4 −332.186; void 5 −332.189; void 6 −333.634; void 7 −328.832*; void 8 −331.145* | void 6 |
| Si-on-Sc antisite | Sc1 −325.039; Sc2 −324.891* | Sc1 |
| Si-on-Ti antisite | Ti1 −323.144*; Ti2 −322.923; Ti3 −323.683* | Ti3 |
| Si-on-H antisite | H1 −328.659*; H2 −326.892*; H3 −326.318*; H4 −326.944*; H5 −328.590*; H6 −326.456*; H7 −329.206*; H8 −326.229; H9 −328.641*; H10 −327.928*; H11 −330.685; H12 −328.119*; H13 −328.046*; H14 −328.394*; H15 −328.339; H16 −328.516*; H17 −326.926*; H18 −326.926*; H19 −326.676*; H20 −327.878*; H21 −326.845*; H22 −326.416*; H23 −326.293*; H24 −328.112*; H25 −328.522*; H26 −327.971*; H27 −328.034*; H28 −328.146*; H29 −326.386*; H30 −327.942* | H11 |
| H vacancy | H1 −324.403; H2 −323.932*; H3 −321.819*; H4 −321.540*; H5 −323.805*; H6 −323.290*; H7 −323.925*; H8 −321.351*; H9 −324.135; H10 −323.978*; H11 −324.039; H12 −323.945*; H13 −323.673; H14 −324.066*; H15 −323.831; H16 −323.946*; H17 −323.059*; H18 −321.101; H19 −323.063*; H20 −323.915*; H21 −321.541*; H22 −323.053*; H23 −321.773*; H24 −323.943*; H25 −324.412*; H26 −323.294; H27 −323.515; H28 −324.161; H29 −323.922*; H30 −323.732 | H25 |
| H interstitial | void 1 −328.739; void 2 −328.939*; void 3 −330.914*; void 4 −331.608; void 5 −331.210; void 6 −331.070; void 7 −328.891*; void 8 −328.776 | void 4 |
| H-on-Si antisite | Si1 −325.323; Si2 −325.520; Si3 −325.356 | Si2 |

Together these 119 relaxations took 12 min of wall time on 60 CPU cores.

### The defects, one by one

Each energy's error bar adds these in quadrature, in this order: its change with the second sampling of k, and the energy that the optimiser still expected to gain, or that of the last three steps where a large force was left. The sum goes up to the next 0.01 eV, unless it's within 0.003 eV of the one below, and is never under 0.01 eV. In VASP's lines F is the free energy and E0 the energy without smearing, which is the one used, and the count of steps starts again whenever the program did.

#### The Sc vacancy, on site Sc2

##### Charge 0

VASP printed this energy after each step of the relaxation, in eV, and then these last iterations.

```
   1 F= -.37600897E+03 E0= -.37599303E+03  d E =-.318753E-01
   1 F= -.37611618E+03 E0= -.37610150E+03  d E =-.376116E+03
   2 F= -.37625004E+03 E0= -.37623507E+03  d E =-.376250E+03
   3 F= -.37628668E+03 E0= -.37627172E+03  d E =-.376287E+03
   4 F= -.37630479E+03 E0= -.37628978E+03  d E =-.376305E+03
   5 F= -.37631387E+03 E0= -.37629882E+03  d E =-.376314E+03
   6 F= -.37631773E+03 E0= -.37630269E+03  d E =-.376318E+03
   7 F= -.37632120E+03 E0= -.37630610E+03  d E =-.376321E+03
   8 F= -.37632351E+03 E0= -.37630841E+03  d E =-.376324E+03
   9 F= -.37632548E+03 E0= -.37631037E+03  d E =-.376325E+03
  10 F= -.37632814E+03 E0= -.37631299E+03  d E =-.376328E+03
  11 F= -.37633093E+03 E0= -.37631576E+03  d E =-.376331E+03
  12 F= -.37633328E+03 E0= -.37631811E+03  d E =-.376333E+03
  13 F= -.37633550E+03 E0= -.37632032E+03  d E =-.376335E+03
  14 F= -.37633652E+03 E0= -.37632132E+03  d E =-.376337E+03
  15 F= -.37633851E+03 E0= -.37632333E+03  d E =-.376339E+03
  16 F= -.37634058E+03 E0= -.37632547E+03  d E =-.376341E+03
  17 F= -.37634122E+03 E0= -.37632610E+03  d E =-.376341E+03
  18 F= -.37634270E+03 E0= -.37632760E+03  d E =-.376343E+03
   1 F= -.37634441E+03 E0= -.37632931E+03  d E =-.302036E-01

       N       E                     dE             d eps       ncg     rms          rms(c)
...
DAV:   5    -0.376348649196E+03    0.82001E-02   -0.43664E-02  3712   0.103E+00    0.425E-01
DAV:   6    -0.376346271050E+03    0.23781E-02   -0.13231E-02  3528   0.555E-01    0.251E-01
DAV:   7    -0.376345465347E+03    0.80570E-03   -0.36597E-03  3568   0.305E-01    0.165E-01
DAV:   8    -0.376344926821E+03    0.53853E-03   -0.17016E-03  3496   0.255E-01    0.123E-01
DAV:   9    -0.376344504955E+03    0.42187E-03   -0.96686E-04  3064   0.166E-01    0.503E-02
DAV:  10    -0.376344409563E+03    0.95393E-04   -0.30693E-04  2632   0.930E-02
   1 F= -.37634441E+03 E0= -.37632931E+03  d E =-.302036E-01

  free  energy   TOTEN  =      -376.34440956 eV
  energy  without entropy=     -376.31420592  energy(sigma->0) =     -376.32930774
```

It started from PET-MAD's structure, slightly shaken. In 20 steps F fell by 0.34 eV, E0 ended at −376.3293 eV, and the largest force ended at 0.050 eV/Å. The relaxation and the second sampling of k took 35 min of wall time on 16 CPU cores.

Its atoms are H 1 to 60, Si 61 to 66, Sc 67 to 69 and Ti 70 to 75. These are the relaxed atoms nearest to the defect, and any others that moved far.

| Atom | From the defect (Å) | Offset x, y, z (Å) | Moved (Å) |
|---|---|---|---|
| H10 | 1.78 | 0.00 0.16 1.77 | 0.53 |
| H43 | 1.84 | 1.61 0.76 −0.46 | 0.75 |
| H26 | 1.98 | −1.65 −1.10 −0.04 | 0.24 |
| H13 | 2.07 | −1.71 1.14 0.23 | 0.11 |
| H56 | 2.12 | 1.78 −1.09 0.38 | 0.20 |
| H28 | 2.15 | −0.09 −1.40 −1.63 | 0.12 |
| H9 | 2.43 | 0.05 2.43 −0.07 | 0.21 |
| Si63 | 2.50 | −0.25 0.93 −2.31 | 0.31 |
| H16 | 2.52 | −0.01 0.10 2.52 | 0.55 |
| H39 | 2.72 | −0.12 −2.72 −0.08 | 0.14 |
| Ti72 | 3.01 | 1.63 −2.35 −0.95 | 0.20 |
| Ti75 | 3.12 | 1.66 2.39 −1.14 | 0.06 |
| Sc69 | 3.32 | −3.32 −0.02 −0.08 | 0.05 |
| H41 | 3.39 | 1.67 −1.28 −2.66 | 0.18 |
| H55 | 3.88 | −1.84 −2.33 2.50 | 0.34 |
| Si66 | 3.92 | −2.86 0.95 −2.50 | 0.50 |
| H11 | 3.92 | −1.69 −1.99 −2.93 | 0.58 |
| H2 | 5.25 | 1.18 0.00 5.12 | 0.32 |

E_defect − E_perfect = −376.3293 − (−390.2138) = 13.884 eV.

With the second sampling of k the same atoms gave this.

```
   1 F= -.37634459E+03 E0= -.37632683E+03  d E =-.355328E-01
```

There the difference is −376.3268 − (−390.2089) = 13.882 eV, which is the one used, as that mesh is denser. The error bar is √(0.002² + 0.001²), which is rounded to 0.01 eV.

Against the pure elements, E_f = 13.882 + (−11.085) = 2.80 ± 0.01 eV. It becomes 2.80 + (−2.44) = 0.35 eV when fixed by the rival phases.

#### The Sc interstitial, from void 4

##### Charge 0

VASP printed this energy after each step of the relaxation, in eV, and then these last iterations.

```
   1 F= -.40105557E+03 E0= -.40102506E+03  d E =-.610149E-01
   1 F= -.40147618E+03 E0= -.40144908E+03  d E =-.401476E+03
   2 F= -.40164073E+03 E0= -.40161441E+03  d E =-.401641E+03
   3 F= -.40176366E+03 E0= -.40173785E+03  d E =-.401764E+03
   4 F= -.40182021E+03 E0= -.40179399E+03  d E =-.401820E+03
   5 F= -.40183879E+03 E0= -.40181235E+03  d E =-.401839E+03
   6 F= -.40185113E+03 E0= -.40182449E+03  d E =-.401851E+03
   7 F= -.40186469E+03 E0= -.40183784E+03  d E =-.401865E+03
   8 F= -.40189173E+03 E0= -.40186465E+03  d E =-.401892E+03
   9 F= -.40193964E+03 E0= -.40191251E+03  d E =-.401940E+03
  10 F= -.40205483E+03 E0= -.40202775E+03  d E =-.402055E+03
  11 F= -.40215429E+03 E0= -.40212714E+03  d E =-.402154E+03
  12 F= -.40225630E+03 E0= -.40223021E+03  d E =-.402256E+03
  13 F= -.40233527E+03 E0= -.40231139E+03  d E =-.402335E+03
  14 F= -.40243067E+03 E0= -.40240922E+03  d E =-.402431E+03
  15 F= -.40253079E+03 E0= -.40250933E+03  d E =-.402531E+03
  16 F= -.40257004E+03 E0= -.40254915E+03  d E =-.402570E+03
  17 F= -.40259133E+03 E0= -.40256998E+03  d E =-.402591E+03
  18 F= -.40260038E+03 E0= -.40257903E+03  d E =-.402600E+03
  19 F= -.40260290E+03 E0= -.40258158E+03  d E =-.402603E+03
   1 F= -.40260467E+03 E0= -.40258334E+03  d E =-.426539E-01

       N       E                     dE             d eps       ncg     rms          rms(c)
...
DAV:   5    -0.402608270897E+03    0.10542E-01   -0.97338E-02  4088   0.133E+00    0.501E-01
DAV:   6    -0.402605817740E+03    0.24532E-02   -0.22796E-02  3888   0.610E-01    0.287E-01
DAV:   7    -0.402605308406E+03    0.50933E-03   -0.66210E-03  3816   0.310E-01    0.189E-01
DAV:   8    -0.402605019395E+03    0.28901E-03   -0.30314E-03  3712   0.224E-01    0.128E-01
DAV:   9    -0.402604689786E+03    0.32961E-03   -0.13219E-03  3248   0.168E-01    0.478E-02
DAV:  10    -0.402604671209E+03    0.18577E-04   -0.30896E-04  2648   0.777E-02
   1 F= -.40260467E+03 E0= -.40258334E+03  d E =-.426539E-01

  free  energy   TOTEN  =      -402.60467121 eV
  energy  without entropy=     -402.56201726  energy(sigma->0) =     -402.58334423
```

It started from PET-MAD's structure, slightly shaken. In 21 steps F fell by 1.55 eV, E0 ended at −402.5833 eV, and the largest force ended at 0.025 eV/Å. The relaxation and the second sampling of k took 30 min of wall time on 16 CPU cores.

Its atoms are H 1 to 60, Si 61 to 66, Sc 67 to 71 and Ti 72 to 77. These are the relaxed atoms nearest to the defect, and any others that moved far.

| Atom | From the defect (Å) | Offset x, y, z (Å) | Moved (Å) |
|---|---|---|---|
| Sc71 (the defect's) | 0.00 | 0.00 0.00 0.00 |  |
| H41 | 2.00 | 0.32 1.97 −0.05 | 0.92 |
| H58 | 2.03 | 0.39 −0.99 1.73 | 1.94 |
| H11 | 2.12 | 0.38 −2.08 −0.03 | 0.16 |
| Si63 | 2.53 | 2.41 0.69 0.36 | 0.32 |
| Si64 | 2.60 | −1.46 0.53 −2.08 | 0.29 |
| Si66 | 2.60 | −2.44 −0.58 0.68 | 1.67 |
| Ti76 | 2.80 | −1.40 −2.16 −1.09 | 0.46 |
| Si62 | 2.83 | 0.31 −1.05 −2.61 | 0.25 |
| Ti74 | 2.85 | 0.69 2.01 1.89 | 0.33 |
| Si61 | 2.92 | 2.03 0.45 −2.06 | 0.21 |
| Ti73 | 3.03 | 2.18 −1.96 −0.78 | 0.07 |
| H28 | 3.20 | −1.09 2.76 1.20 | 0.19 |
| H39 | 3.22 | −1.03 1.51 2.65 | 0.26 |
| H13 | 3.44 | 0.73 0.66 3.29 | 0.42 |
| H9 | 3.78 | −0.99 −2.55 2.62 | 0.70 |
| H26 | 3.96 | 0.72 −1.80 3.46 | 0.54 |
| Si65 | 4.20 | −3.06 −1.09 −2.66 | 0.30 |
| H56 | 4.71 | 0.54 3.20 3.42 | 0.42 |
| H46 | 5.27 | −0.71 −0.24 5.22 | 0.35 |
| H45 | 5.31 | 1.99 1.70 −4.62 | 0.30 |
| H40 | 5.44 | −1.46 −0.36 5.23 | 0.33 |
| H25 | 6.13 | 0.75 2.04 5.73 | 0.30 |
| H37 | 7.74 | 0.35 −0.11 7.73 | 0.34 |

E_defect − E_perfect = −402.5833 − (−390.2138) = −12.370 eV.

With the second sampling of k the same atoms gave this.

```
   1 F= -.40261361E+03 E0= -.40259768E+03  d E =-.318636E-01
```

There the difference is −402.5977 − (−390.2089) = −12.389 eV, which is the one used, as that mesh is denser. The error bar is √(0.019² + 0.001²), which is rounded to 0.02 eV.

Against the pure elements, E_f = −12.389 − (−11.085) = −1.30 ± 0.02 eV. It becomes −1.30 − (−2.44) = 1.14 eV when fixed by the rival phases.

#### The Sc-on-Ti antisite, on site Ti3

##### Charge 0

VASP printed this energy after each step of the relaxation, in eV, and then these last iterations.

```
   1 F= -.38914704E+03 E0= -.38912134E+03  d E =-.513960E-01
   1 F= -.38921701E+03 E0= -.38919064E+03  d E =-.389217E+03
   2 F= -.38922820E+03 E0= -.38920195E+03  d E =-.389228E+03
   3 F= -.38923497E+03 E0= -.38920892E+03  d E =-.389235E+03
   4 F= -.38923670E+03 E0= -.38921078E+03  d E =-.389237E+03
   5 F= -.38923793E+03 E0= -.38921205E+03  d E =-.389238E+03
   6 F= -.38923878E+03 E0= -.38921307E+03  d E =-.389239E+03
   7 F= -.38923928E+03 E0= -.38921367E+03  d E =-.389239E+03
   8 F= -.38923953E+03 E0= -.38921402E+03  d E =-.389240E+03
   9 F= -.38924009E+03 E0= -.38921451E+03  d E =-.389240E+03
  10 F= -.38924011E+03 E0= -.38921443E+03  d E =-.389240E+03
  11 F= -.38924049E+03 E0= -.38921482E+03  d E =-.389240E+03
  12 F= -.38923975E+03 E0= -.38921421E+03  d E =-.389240E+03
   1 F= -.38924082E+03 E0= -.38921517E+03  d E =-.512898E-01

       N       E                     dE             d eps       ncg     rms          rms(c)
...
DAV:   4    -0.389263426014E+03   -0.17904E-01   -0.32323E-01  3888   0.253E+00    0.121E+00
DAV:   5    -0.389244018538E+03    0.19407E-01   -0.11681E-01  3784   0.138E+00    0.439E-01
DAV:   6    -0.389241099090E+03    0.29194E-02   -0.23336E-02  3888   0.715E-01    0.235E-01
DAV:   7    -0.389240877998E+03    0.22109E-03   -0.39216E-03  3688   0.264E-01    0.125E-01
DAV:   8    -0.389240963242E+03   -0.85244E-04   -0.16355E-03  3424   0.180E-01    0.117E-01
DAV:   9    -0.389240817210E+03    0.14603E-03   -0.88353E-04  3200   0.135E-01
   1 F= -.38924082E+03 E0= -.38921517E+03  d E =-.512898E-01

  free  energy   TOTEN  =      -389.24081721 eV
  energy  without entropy=     -389.18952740  energy(sigma->0) =     -389.21517230
```

It started from PET-MAD's structure, slightly shaken. In 14 steps F fell by 0.09 eV, E0 ended at −389.2152 eV, and the largest force ended at 0.036 eV/Å. The relaxation and the second sampling of k took 23 min of wall time on 16 CPU cores.

Its atoms are H 1 to 60, Si 61 to 66, Sc 67 to 71 and Ti 72 to 76. These are the relaxed atoms nearest to the defect, and any others that moved far.

| Atom | From the defect (Å) | Offset x, y, z (Å) | Moved (Å) |
|---|---|---|---|
| Sc69 (the defect's) | 0.00 | 0.00 0.00 0.00 | 0.05 |
| H41 | 1.96 | 0.00 0.59 −1.87 | 0.55 |
| H56 | 1.98 | 0.00 1.41 1.39 | 0.07 |
| H13 | 1.99 | 0.00 −1.37 1.44 | 0.12 |
| H9 | 2.09 | 1.73 −0.15 1.15 | 0.09 |
| H39 | 2.09 | −1.74 −0.15 1.15 | 0.10 |
| H28 | 2.12 | −1.73 1.13 −0.45 | 0.07 |
| H58 | 2.12 | 1.74 1.13 −0.45 | 0.06 |
| Si66 | 2.89 | −2.09 −1.45 −1.37 | 0.44 |
| Si63 | 2.89 | 2.10 −1.45 −1.37 | 0.43 |
| Sc68 | 3.11 | 1.66 −2.37 1.13 | 0.07 |
| Sc71 | 3.11 | −1.66 −2.37 1.13 | 0.07 |
| Ti73 | 3.17 | −1.69 1.08 −2.46 | 0.07 |
| Ti75 | 3.18 | 1.70 1.08 −2.46 | 0.07 |

E_defect − E_perfect = −389.2152 − (−390.2138) = 0.999 eV.

With the second sampling of k the same atoms gave this.

```
   1 F= -.38924930E+03 E0= -.38922635E+03  d E =-.459002E-01
```

There the difference is −389.2264 − (−390.2089) = 0.983 eV, which is the one used, as that mesh is denser. The error bar is √(0.016² + 0.000²), which is rounded to 0.02 eV.

Against the pure elements, E_f = 0.983 − (−11.085) + (−12.697) = −0.63 ± 0.02 eV. It becomes −0.63 − (−2.44) + (−1.58) = 0.23 eV when fixed by the rival phases.

#### The Sc-on-Si antisite, on site Si3

##### Charge 0

VASP printed this energy after each step of the relaxation, in eV, and then these last iterations.

```
   1 F= -.39281014E+03 E0= -.39278502E+03  d E =-.502477E-01
   1 F= -.39302870E+03 E0= -.39300491E+03  d E =-.393029E+03
   2 F= -.39309109E+03 E0= -.39306849E+03  d E =-.393091E+03
   3 F= -.39312246E+03 E0= -.39310029E+03  d E =-.393122E+03
   4 F= -.39313386E+03 E0= -.39311205E+03  d E =-.393134E+03
   5 F= -.39314501E+03 E0= -.39312348E+03  d E =-.393145E+03
   6 F= -.39315592E+03 E0= -.39313479E+03  d E =-.393156E+03
   7 F= -.39316191E+03 E0= -.39314074E+03  d E =-.393162E+03
   8 F= -.39316591E+03 E0= -.39314455E+03  d E =-.393166E+03
   9 F= -.39316842E+03 E0= -.39314697E+03  d E =-.393168E+03
  10 F= -.39317046E+03 E0= -.39314884E+03  d E =-.393170E+03
  11 F= -.39317252E+03 E0= -.39315079E+03  d E =-.393173E+03
  12 F= -.39317433E+03 E0= -.39315269E+03  d E =-.393174E+03
  13 F= -.39317545E+03 E0= -.39315389E+03  d E =-.393175E+03
  14 F= -.39317659E+03 E0= -.39315513E+03  d E =-.393177E+03
  15 F= -.39317730E+03 E0= -.39315608E+03  d E =-.393177E+03
  16 F= -.39317838E+03 E0= -.39315710E+03  d E =-.393178E+03
  17 F= -.39317891E+03 E0= -.39315758E+03  d E =-.393179E+03
   1 F= -.39317959E+03 E0= -.39315819E+03  d E =-.427949E-01

       N       E                     dE             d eps       ncg     rms          rms(c)
...
DAV:   7    -0.393183157587E+03    0.66036E-02   -0.37852E-02  3840   0.106E+00    0.391E-01
DAV:   8    -0.393181097172E+03    0.20604E-02   -0.11744E-02  3888   0.505E-01    0.191E-01
DAV:   9    -0.393180253222E+03    0.84395E-03   -0.27758E-03  3904   0.286E-01    0.919E-02
DAV:  10    -0.393179836655E+03    0.41657E-03   -0.11760E-03  3152   0.155E-01    0.496E-02
DAV:  11    -0.393179636263E+03    0.20039E-03   -0.52274E-04  2960   0.111E-01    0.353E-02
DAV:  12    -0.393179585468E+03    0.50795E-04   -0.31493E-04  2328   0.715E-02
   1 F= -.39317959E+03 E0= -.39315819E+03  d E =-.427949E-01

  free  energy   TOTEN  =      -393.17958547 eV
  energy  without entropy=     -393.13679062  energy(sigma->0) =     -393.15818804
```

It started from PET-MAD's structure, slightly shaken. In 19 steps F fell by 0.37 eV, E0 ended at −393.1582 eV, and the largest force ended at 0.038 eV/Å. The relaxation and the second sampling of k took 28 min of wall time on 16 CPU cores.

Its atoms are H 1 to 60, Si 61 to 65, Sc 66 to 70 and Ti 71 to 76. These are the relaxed atoms nearest to the defect, and any others that moved far.

| Atom | From the defect (Å) | Offset x, y, z (Å) | Moved (Å) |
|---|---|---|---|
| Sc66 (the defect's) | 0.00 | 0.00 0.00 0.00 | 1.36 |
| H41 | 2.06 | 0.41 −2.02 −0.03 | 0.05 |
| H9 | 2.09 | −0.91 0.99 1.60 | 1.30 |
| H11 | 2.14 | 0.32 2.10 −0.19 | 0.75 |
| H28 | 2.19 | −1.49 −1.37 0.82 | 0.76 |
| Si61 | 2.60 | −1.49 0.45 −2.08 | 0.25 |
| Si65 | 2.66 | 2.60 0.51 0.25 | 0.51 |
| Ti76 | 2.75 | 0.71 2.08 1.66 | 0.41 |
| Ti72 | 2.83 | −1.39 −2.23 −1.05 | 0.35 |
| Si64 | 2.86 | 0.26 −1.09 −2.63 | 0.21 |
| Si63 | 2.91 | 2.00 0.39 −2.08 | 0.17 |
| Ti75 | 3.05 | 2.04 −2.07 −0.92 | 0.15 |
| Sc68 | 3.06 | −0.99 −0.53 2.84 | 0.33 |
| H43 | 3.27 | 0.65 0.75 3.11 | 0.43 |
| H58 | 3.32 | 2.36 −1.94 1.29 | 0.31 |
| Ti73 | 3.40 | 0.75 −2.87 1.65 | 0.39 |
| H56 | 3.57 | 0.74 −1.61 3.10 | 0.38 |
| H39 | 3.88 | −0.97 −2.73 2.58 | 0.61 |
| H13 | 4.09 | −2.65 0.68 3.04 | 0.40 |
| H16 | 5.07 | −0.56 −0.61 5.00 | 0.38 |
| H10 | 5.22 | −1.33 −0.51 5.02 | 0.37 |
| H40 | 5.32 | 2.02 −0.31 4.92 | 0.36 |
| H46 | 5.61 | 2.78 −0.25 4.86 | 0.37 |
| H25 | 6.26 | 0.85 −2.88 5.49 | 0.33 |

E_defect − E_perfect = −393.1582 − (−390.2138) = −2.944 eV.

With the second sampling of k the same atoms gave this.

```
   1 F= -.39316604E+03 E0= -.39313817E+03  d E =-.557318E-01
```

There the difference is −393.1382 − (−390.2089) = −2.929 eV, which is the one used, as that mesh is denser. The error bar is √(0.015² + 0.001²), which is rounded to 0.02 eV.

Against the pure elements, E_f = −2.929 − (−11.085) + (−8.702) = −0.55 ± 0.02 eV. It becomes −0.55 − (−2.44) + (0.07) = 1.97 eV when fixed by the rival phases.

#### The Ti vacancy, on site Ti3

##### Charge 0

VASP printed this energy after each step of the relaxation, in eV, and then these last iterations.

```
   1 F= -.37571534E+03 E0= -.37570728E+03  d E =-.161217E-01
   1 F= -.37562464E+03 E0= -.37561656E+03  d E =-.375625E+03
   2 F= -.37601248E+03 E0= -.37600474E+03  d E =-.376012E+03
   3 F= -.37600830E+03 E0= -.37600103E+03  d E =-.376008E+03
   4 F= -.37604576E+03 E0= -.37603853E+03  d E =-.376046E+03
   5 F= -.37605051E+03 E0= -.37604317E+03  d E =-.376051E+03
   6 F= -.37605515E+03 E0= -.37604789E+03  d E =-.376055E+03
   7 F= -.37605836E+03 E0= -.37605121E+03  d E =-.376058E+03
   8 F= -.37605957E+03 E0= -.37605241E+03  d E =-.376060E+03
   9 F= -.37606124E+03 E0= -.37605405E+03  d E =-.376061E+03
  10 F= -.37606309E+03 E0= -.37605581E+03  d E =-.376063E+03
  11 F= -.37606495E+03 E0= -.37605766E+03  d E =-.376065E+03
  12 F= -.37606636E+03 E0= -.37605914E+03  d E =-.376066E+03
  13 F= -.37606691E+03 E0= -.37605968E+03  d E =-.376067E+03
  14 F= -.37606755E+03 E0= -.37606032E+03  d E =-.376068E+03
  15 F= -.37606782E+03 E0= -.37606058E+03  d E =-.376068E+03
   1 F= -.37606836E+03 E0= -.37606110E+03  d E =-.145263E-01

       N       E                     dE             d eps       ncg     rms          rms(c)
...
DAV:   2    -0.376080820219E+03    0.24765E-01   -0.14874E-01  3198   0.263E+00    0.700E-01
DAV:   3    -0.376088095472E+03   -0.72753E-02   -0.10538E-01  3760   0.185E+00    0.105E+00
DAV:   4    -0.376068897089E+03    0.19198E-01   -0.74557E-02  3712   0.107E+00    0.309E-01
DAV:   5    -0.376068596622E+03    0.30047E-03   -0.81267E-03  3712   0.402E-01    0.170E-01
DAV:   6    -0.376068448250E+03    0.14837E-03   -0.21227E-03  3552   0.258E-01    0.117E-01
DAV:   7    -0.376068360954E+03    0.87297E-04   -0.66422E-04  2968   0.146E-01
   1 F= -.37606836E+03 E0= -.37606110E+03  d E =-.145263E-01

  free  energy   TOTEN  =      -376.06836095 eV
  energy  without entropy=     -376.05383467  energy(sigma->0) =     -376.06109781
```

It started from PET-MAD's structure, slightly shaken. In 17 steps F fell by 0.35 eV, E0 ended at −376.0611 eV, and the largest force ended at 0.023 eV/Å. The relaxation and the second sampling of k took 54 min of wall time on 16 CPU cores.

Its atoms are H 1 to 60, Si 61 to 66, Sc 67 to 70 and Ti 71 to 75. These are the relaxed atoms nearest to the defect, and any others that moved far.

| Atom | From the defect (Å) | Offset x, y, z (Å) | Moved (Å) |
|---|---|---|---|
| Si66 | 2.19 | −1.18 −1.25 −1.35 | 0.51 |
| Si63 | 2.19 | 1.20 −1.25 −1.35 | 0.50 |
| H28 | 2.24 | −1.91 1.03 −0.56 | 0.24 |
| H58 | 2.26 | 1.93 1.03 −0.56 | 0.25 |
| H41 | 2.26 | 0.01 1.47 −1.72 | 0.47 |
| H13 | 2.33 | 0.00 −1.67 1.62 | 0.45 |
| H56 | 2.44 | 0.00 1.65 1.81 | 0.62 |
| H39 | 2.51 | −2.14 −0.53 1.20 | 0.60 |
| H9 | 2.51 | 2.14 −0.53 1.20 | 0.60 |
| H43 | 2.94 | 0.01 2.94 0.06 | 1.34 |
| Sc70 | 3.04 | 1.67 2.35 0.97 | 0.11 |
| Sc68 | 3.04 | −1.66 2.35 0.97 | 0.11 |
| Ti72 | 3.19 | −1.67 1.14 −2.47 | 0.11 |
| Ti74 | 3.20 | 1.69 1.13 −2.47 | 0.11 |
| H11 | 3.88 | −3.34 0.48 −1.91 | 0.58 |
| H40 | 4.15 | 1.45 2.17 3.23 | 0.47 |
| H16 | 4.18 | −1.47 2.19 3.24 | 0.45 |

E_defect − E_perfect = −376.0611 − (−390.2138) = 14.153 eV.

With the second sampling of k the same atoms gave this.

```
   1 F= -.37606584E+03 E0= -.37605920E+03  d E =-.132819E-01
```

There the difference is −376.0592 − (−390.2089) = 14.150 eV, which is the one used, as that mesh is denser. The error bar is √(0.003² + 0.001²), which is rounded to 0.01 eV.

Against the pure elements, E_f = 14.150 + (−12.697) = 1.45 ± 0.01 eV. It becomes 1.45 + (−1.58) = −0.13 eV when fixed by the rival phases.

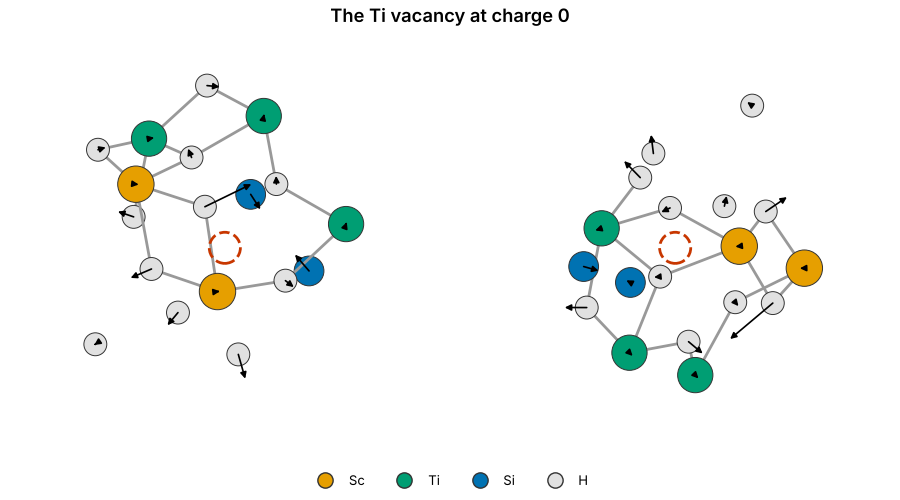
The relaxed atoms within 3.9 Å of the Ti vacancy at charge 0, in two views. The dashed ring is the site that was emptied. An arrow starts at an atom's new place and shows the move that brought it there, at true scale, where that is over 0.1 Å.

#### The Ti interstitial, from void 6

##### Charge 0

VASP printed this energy after each step of the relaxation, in eV, and then these last iterations.

```
   1 F= -.40287894E+03 E0= -.40284779E+03  d E =-.623169E-01
   1 F= -.40300976E+03 E0= -.40297898E+03  d E =-.403010E+03
   2 F= -.40304692E+03 E0= -.40301568E+03  d E =-.403047E+03
   3 F= -.40305338E+03 E0= -.40302219E+03  d E =-.403053E+03
   4 F= -.40305694E+03 E0= -.40302549E+03  d E =-.403057E+03
   5 F= -.40305940E+03 E0= -.40302759E+03  d E =-.403059E+03
   6 F= -.40306113E+03 E0= -.40302906E+03  d E =-.403061E+03
   7 F= -.40306201E+03 E0= -.40302966E+03  d E =-.403062E+03
   8 F= -.40306309E+03 E0= -.40303062E+03  d E =-.403063E+03
   9 F= -.40306386E+03 E0= -.40303147E+03  d E =-.403064E+03
   1 F= -.40306470E+03 E0= -.40303258E+03  d E =-.642420E-01
   1 F= -.40306585E+03 E0= -.40303382E+03  d E =-.640484E-01
   1 F= -.40306654E+03 E0= -.40303466E+03  d E =-.637646E-01

       N       E                     dE             d eps       ncg     rms          rms(c)
...
DAV:  10    -0.403069284471E+03    0.11011E-02   -0.24623E-03  3592   0.194E-01    0.935E-02
DAV:  11    -0.403067904845E+03    0.13796E-02   -0.11244E-03  3376   0.164E-01    0.557E-02
DAV:  12    -0.403067291629E+03    0.61322E-03   -0.12057E-03  3024   0.126E-01    0.481E-02
DAV:  13    -0.403066828762E+03    0.46287E-03   -0.42844E-04  2760   0.114E-01    0.378E-02
DAV:  14    -0.403066565284E+03    0.26348E-03   -0.52450E-04  2576   0.983E-02    0.204E-02
DAV:  15    -0.403066540111E+03    0.25173E-04   -0.66082E-04  2576   0.700E-02
   1 F= -.40306654E+03 E0= -.40303466E+03  d E =-.637646E-01

  free  energy   TOTEN  =      -403.06654011 eV
  energy  without entropy=     -403.00277551  energy(sigma->0) =     -403.03465781
```

It started from PET-MAD's structure, slightly shaken. In 13 steps F fell by 0.19 eV, E0 ended at −403.0347 eV, and the largest force ended at 0.090 eV/Å. The relaxation and the second sampling of k took 26 min of wall time on 16 CPU cores.

Its atoms are H 1 to 60, Si 61 to 66, Sc 67 to 70 and Ti 71 to 77. These are the relaxed atoms nearest to the defect, and any others that moved far.

| Atom | From the defect (Å) | Offset x, y, z (Å) | Moved (Å) |
|---|---|---|---|
| Ti77 (the defect's) | 0.00 | 0.00 0.00 0.00 |  |
| H11 | 1.92 | 0.00 −1.86 0.46 | 0.31 |
| H41 | 1.97 | 0.00 1.95 0.27 | 0.77 |
| Si63 | 2.35 | 2.22 0.31 0.72 | 0.53 |
| Si66 | 2.35 | −2.22 0.30 0.72 | 0.55 |
| Si64 | 2.51 | −1.76 0.33 −1.75 | 0.17 |
| Si61 | 2.51 | 1.76 0.33 −1.75 | 0.16 |
| Si62 | 2.54 | 0.00 −1.23 −2.23 | 0.14 |
| Ti73 | 2.75 | 0.01 1.69 2.17 | 0.13 |
| Ti75 | 2.85 | −1.73 −2.22 −0.46 | 0.12 |
| Ti72 | 2.85 | 1.73 −2.22 −0.46 | 0.11 |
| H58 | 3.22 | −1.83 −2.11 1.61 | 0.17 |
| H28 | 3.23 | 1.84 −2.11 1.61 | 0.16 |
| H13 | 3.58 | 0.01 0.43 3.55 | 0.23 |

E_defect − E_perfect = −403.0347 − (−390.2138) = −12.821 eV.

With the second sampling of k the same atoms gave this.

```
   1 F= -.40308388E+03 E0= -.40305512E+03  d E =-.575238E-01
```

There the difference is −403.0551 − (−390.2089) = −12.846 eV, which is the one used, as that mesh is denser. The error bar is √(0.025² + 0.003²), which is rounded to 0.03 eV.

Against the pure elements, E_f = −12.846 − (−12.697) = −0.15 ± 0.03 eV. It becomes −0.15 − (−1.58) = 1.43 eV when fixed by the rival phases.

#### The Ti-on-Sc antisite, on site Sc2

##### Charge 0

VASP printed this energy after each step of the relaxation, in eV, and then these last iterations.

```
   1 F= -.39084298E+03 E0= -.39080877E+03  d E =-.684291E-01
   1 F= -.39092079E+03 E0= -.39088706E+03  d E =-.390921E+03
   2 F= -.39095072E+03 E0= -.39091831E+03  d E =-.390951E+03
   3 F= -.39095986E+03 E0= -.39092732E+03  d E =-.390960E+03
   4 F= -.39096470E+03 E0= -.39093249E+03  d E =-.390965E+03
   5 F= -.39096931E+03 E0= -.39093735E+03  d E =-.390969E+03
   6 F= -.39097123E+03 E0= -.39093966E+03  d E =-.390971E+03
   7 F= -.39097203E+03 E0= -.39094038E+03  d E =-.390972E+03
   8 F= -.39097249E+03 E0= -.39094077E+03  d E =-.390972E+03
   9 F= -.39097299E+03 E0= -.39094121E+03  d E =-.390973E+03
  10 F= -.39097234E+03 E0= -.39094068E+03  d E =-.390972E+03
  11 F= -.39097333E+03 E0= -.39094168E+03  d E =-.390973E+03
  12 F= -.39097361E+03 E0= -.39094200E+03  d E =-.390974E+03
   1 F= -.39097420E+03 E0= -.39094261E+03  d E =-.631734E-01

       N       E                     dE             d eps       ncg     rms          rms(c)
...
DAV:   5    -0.390975884864E+03    0.98609E-02   -0.51227E-02  3800   0.113E+00    0.290E-01
DAV:   6    -0.390975550171E+03    0.33469E-03   -0.97144E-03  3696   0.498E-01    0.221E-01
DAV:   7    -0.390974749959E+03    0.80021E-03   -0.36965E-03  3584   0.331E-01    0.123E-01
DAV:   8    -0.390974503729E+03    0.24623E-03   -0.11951E-03  3392   0.202E-01    0.736E-02
DAV:   9    -0.390974258841E+03    0.24489E-03   -0.41788E-04  2712   0.120E-01    0.336E-02
DAV:  10    -0.390974200039E+03    0.58802E-04   -0.29768E-04  2264   0.849E-02
   1 F= -.39097420E+03 E0= -.39094261E+03  d E =-.631734E-01

  free  energy   TOTEN  =      -390.97420004 eV
  energy  without entropy=     -390.91102668  energy(sigma->0) =     -390.94261336
```

It started from PET-MAD's structure, slightly shaken. In 14 steps F fell by 0.13 eV, E0 ended at −390.9426 eV, and the largest force ended at 0.052 eV/Å. The relaxation and the second sampling of k took 46 min of wall time on 16 CPU cores.

Its atoms are H 1 to 60, Si 61 to 66, Sc 67 to 69 and Ti 70 to 76. These are the relaxed atoms nearest to the defect, and any others that moved far.

| Atom | From the defect (Å) | Offset x, y, z (Å) | Moved (Å) |
|---|---|---|---|
| Ti70 (the defect's) | 0.00 | 0.00 0.00 0.00 | 0.09 |
| H43 | 1.87 | 1.61 0.93 0.23 | 0.18 |
| H13 | 1.88 | −1.62 0.93 0.22 | 0.18 |
| H56 | 1.93 | 1.59 −1.07 0.29 | 0.11 |
| H26 | 1.94 | −1.60 −1.07 0.27 | 0.11 |
| H28 | 1.95 | −0.01 −1.39 −1.37 | 0.07 |
| H10 | 1.95 | −0.43 0.20 1.90 | 0.37 |
| H16 | 1.96 | 0.39 0.18 1.91 | 0.36 |
| H9 | 2.12 | −0.01 2.12 0.12 | 0.11 |
| Si63 | 2.51 | −0.03 1.03 −2.29 | 0.04 |
| H39 | 2.79 | −0.01 −2.78 0.10 | 0.14 |
| Ti76 | 3.07 | 1.68 2.39 −0.95 | 0.02 |
| Ti73 | 3.10 | −1.71 2.40 −0.94 | 0.03 |
| Sc69 | 3.35 | 3.35 −0.04 0.04 | 0.07 |

E_defect − E_perfect = −390.9426 − (−390.2138) = −0.729 eV.

With the second sampling of k the same atoms gave this.

```
   1 F= -.39098096E+03 E0= -.39095307E+03  d E =-.557882E-01
```

There the difference is −390.9531 − (−390.2089) = −0.744 eV, which is the one used, as that mesh is denser. The error bar is √(0.015² + 0.000²), which is rounded to 0.02 eV.

Against the pure elements, E_f = −0.744 + (−11.085) − (−12.697) = 0.87 ± 0.02 eV. It becomes 0.87 + (−2.44) − (−1.58) = 0.00 eV when fixed by the rival phases.

#### The Ti-on-Si antisite, on site Si3

##### Charge 0

VASP printed this energy after each step of the relaxation, in eV, and then these last iterations.

```
   1 F= -.39437238E+03 E0= -.39434273E+03  d E =-.593000E-01
   1 F= -.39460955E+03 E0= -.39458263E+03  d E =-.394610E+03
   2 F= -.39465766E+03 E0= -.39463117E+03  d E =-.394658E+03
   3 F= -.39468402E+03 E0= -.39465712E+03  d E =-.394684E+03
   4 F= -.39469013E+03 E0= -.39466320E+03  d E =-.394690E+03
   5 F= -.39469480E+03 E0= -.39466803E+03  d E =-.394695E+03
   6 F= -.39470017E+03 E0= -.39467352E+03  d E =-.394700E+03
   7 F= -.39470576E+03 E0= -.39467914E+03  d E =-.394706E+03
   8 F= -.39470852E+03 E0= -.39468186E+03  d E =-.394709E+03
   9 F= -.39471047E+03 E0= -.39468376E+03  d E =-.394710E+03
  10 F= -.39471177E+03 E0= -.39468509E+03  d E =-.394712E+03
  11 F= -.39471295E+03 E0= -.39468629E+03  d E =-.394713E+03
  12 F= -.39471367E+03 E0= -.39468707E+03  d E =-.394714E+03
  13 F= -.39471447E+03 E0= -.39468785E+03  d E =-.394714E+03
   1 F= -.39471456E+03 E0= -.39468794E+03  d E =-.532341E-01

       N       E                     dE             d eps       ncg     rms          rms(c)
...
DAV:  11    -0.394715407991E+03    0.52423E-03   -0.12339E-03  3576   0.216E-01    0.950E-02
DAV:  12    -0.394715115901E+03    0.29209E-03   -0.10584E-03  3256   0.167E-01    0.617E-02
DAV:  13    -0.394714924397E+03    0.19150E-03   -0.26777E-04  2648   0.104E-01    0.372E-02
DAV:  14    -0.394714760670E+03    0.16373E-03   -0.11058E-04  1968   0.730E-02    0.223E-02
DAV:  15    -0.394714604248E+03    0.15642E-03   -0.17324E-04  2240   0.704E-02    0.216E-02
DAV:  16    -0.394714559827E+03    0.44420E-04   -0.30847E-04  2080   0.650E-02
   1 F= -.39471456E+03 E0= -.39468794E+03  d E =-.532341E-01

  free  energy   TOTEN  =      -394.71455983 eV
  energy  without entropy=     -394.66132575  energy(sigma->0) =     -394.68794279
```

It started from PET-MAD's structure, slightly shaken. In 15 steps F fell by 0.34 eV, E0 ended at −394.6879 eV, and the largest force ended at 0.074 eV/Å. The relaxation and the second sampling of k took 28 min of wall time on 16 CPU cores.

Its atoms are H 1 to 60, Si 61 to 65, Sc 66 to 69 and Ti 70 to 76. These are the relaxed atoms nearest to the defect, and any others that moved far.

| Atom | From the defect (Å) | Offset x, y, z (Å) | Moved (Å) |
|---|---|---|---|
| Ti70 (the defect's) | 0.00 | 0.00 0.00 0.00 | 1.36 |
| H9 | 1.93 | −0.89 0.94 1.44 | 1.46 |
| H41 | 1.96 | 0.42 −1.92 −0.05 | 0.12 |
| H28 | 2.07 | −1.46 −1.27 0.73 | 0.85 |
| H11 | 2.07 | 0.33 2.03 −0.26 | 0.86 |
| Si61 | 2.53 | −1.44 0.51 −2.02 | 0.20 |
| Si65 | 2.59 | 2.53 0.50 0.22 | 0.43 |
| Ti76 | 2.67 | 0.74 2.03 1.56 | 0.39 |
| Ti72 | 2.74 | −1.33 −2.17 −1.03 | 0.28 |
| Si64 | 2.82 | 0.29 −1.04 −2.60 | 0.16 |
| Si63 | 2.93 | 2.01 0.44 −2.09 | 0.15 |
| Sc67 | 2.95 | −0.98 −0.55 2.73 | 0.29 |
| Ti75 | 3.03 | 2.07 −2.01 −0.89 | 0.09 |
| H43 | 3.22 | 0.66 0.71 3.07 | 0.38 |
| Ti73 | 3.37 | 0.72 −2.90 1.57 | 0.34 |
| H56 | 3.54 | 0.74 −1.66 3.04 | 0.35 |
| H39 | 3.83 | −0.96 −2.73 2.50 | 0.60 |
| H13 | 4.02 | −2.64 0.66 2.95 | 0.36 |
| H16 | 4.98 | −0.55 −0.59 4.91 | 0.36 |
| H10 | 5.12 | −1.32 −0.53 4.92 | 0.36 |
| H40 | 5.28 | 2.04 −0.33 4.86 | 0.35 |
| H46 | 5.59 | 2.79 −0.40 4.82 | 0.31 |

E_defect − E_perfect = −394.6879 − (−390.2138) = −4.474 eV.

With the second sampling of k the same atoms gave this.

```
   1 F= -.39471222E+03 E0= -.39468300E+03  d E =-.584508E-01
```

There the difference is −394.6830 − (−390.2089) = −4.474 eV, which is the one used, as that mesh is denser. The error bar is √(0.000² + 0.001²), which is rounded to 0.01 eV.

Against the pure elements, E_f = −4.474 − (−12.697) + (−8.702) = −0.48 ± 0.01 eV. It becomes −0.48 − (−1.58) + (0.07) = 1.17 eV when fixed by the rival phases.

#### The Si vacancy, on site Si3

##### Charge 0

VASP printed this energy after each step of the relaxation, in eV, and then these last iterations.

```
   1 F= -.38056978E+03 E0= -.38054040E+03  d E =-.587683E-01
   1 F= -.38068591E+03 E0= -.38065742E+03  d E =-.380686E+03
   2 F= -.38079216E+03 E0= -.38076456E+03  d E =-.380792E+03
   3 F= -.38081401E+03 E0= -.38078702E+03  d E =-.380814E+03
   4 F= -.38082962E+03 E0= -.38080240E+03  d E =-.380830E+03
   5 F= -.38083322E+03 E0= -.38080590E+03  d E =-.380833E+03
   6 F= -.38083840E+03 E0= -.38081129E+03  d E =-.380838E+03
   7 F= -.38084276E+03 E0= -.38081576E+03  d E =-.380843E+03
   8 F= -.38084485E+03 E0= -.38081790E+03  d E =-.380845E+03
   9 F= -.38084734E+03 E0= -.38082050E+03  d E =-.380847E+03
  10 F= -.38084939E+03 E0= -.38082250E+03  d E =-.380849E+03
  11 F= -.38085081E+03 E0= -.38082400E+03  d E =-.380851E+03
   1 F= -.38085160E+03 E0= -.38082481E+03  d E =-.535961E-01

       N       E                     dE             d eps       ncg     rms          rms(c)
...
DAV:   2    -0.381462952855E+03   -0.52504E+00   -0.55094E+00  3984   0.732E+00    0.502E+00
DAV:   3    -0.380842308089E+03    0.62064E+00   -0.32522E+00  3824   0.396E+00    0.848E-01
DAV:   4    -0.380866375585E+03   -0.24067E-01   -0.19725E-01  3776   0.214E+00    0.100E+00
DAV:   5    -0.380851864735E+03    0.14511E-01   -0.63081E-02  3768   0.112E+00    0.265E-01
DAV:   6    -0.380851739320E+03    0.12542E-03   -0.81742E-03  3968   0.407E-01    0.175E-01
DAV:   7    -0.380851603589E+03    0.13573E-03   -0.13797E-03  3424   0.166E-01
   1 F= -.38085160E+03 E0= -.38082481E+03  d E =-.535961E-01

  free  energy   TOTEN  =      -380.85160359 eV
  energy  without entropy=     -380.79800751  energy(sigma->0) =     -380.82480555
```

It started from PET-MAD's structure, slightly shaken. In 13 steps F fell by 0.28 eV, E0 ended at −380.8248 eV, and the largest force ended at 0.078 eV/Å. The relaxation and the second sampling of k took 19 min of wall time on 16 CPU cores.

Its atoms are H 1 to 60, Si 61 to 65, Sc 66 to 69 and Ti 70 to 75. These are the relaxed atoms nearest to the defect, and any others that moved far.

| Atom | From the defect (Å) | Offset x, y, z (Å) | Moved (Å) |
|---|---|---|---|
| H9 | 1.10 | 0.24 0.29 1.03 | 1.62 |
| Si61 | 2.07 | −0.09 0.10 −2.07 | 0.29 |
| H28 | 2.16 | −0.59 −2.00 0.57 | 0.81 |
| Ti72 | 2.17 | −1.37 1.24 1.14 | 0.37 |
| H11 | 2.40 | 1.58 1.70 −0.61 | 0.74 |
| H58 | 2.44 | 0.16 2.30 0.81 | 0.19 |
| Sc67 | 2.54 | 0.22 −1.23 2.21 | 0.31 |
| Ti75 | 2.59 | 1.82 1.39 1.21 | 0.19 |
| Ti74 | 2.75 | −0.07 2.49 −1.18 | 0.16 |
| Ti71 | 2.84 | −0.07 −2.58 −1.19 | 0.16 |
| H13 | 2.93 | −1.40 −0.03 2.57 | 0.28 |
| H41 | 2.94 | 1.61 −2.44 −0.28 | 0.10 |
| H43 | 3.15 | 1.82 0.00 2.57 | 0.15 |
| Si65 | 3.21 | −3.21 −0.01 −0.08 | 0.14 |
| H56 | 3.83 | −1.41 2.61 2.42 | 0.34 |
| H39 | 4.06 | −3.15 1.41 2.14 | 0.40 |
| H10 | 4.58 | −0.16 −1.25 4.40 | 0.45 |
| H16 | 4.63 | 0.61 −1.32 4.39 | 0.50 |

E_defect − E_perfect = −380.8248 − (−390.2138) = 9.389 eV.

With the second sampling of k the same atoms gave this.

```
   1 F= -.38085448E+03 E0= -.38082905E+03  d E =-.508679E-01
```

There the difference is −380.8290 − (−390.2089) = 9.380 eV, which is the one used, as that mesh is denser. The error bar is √(0.009² + 0.001²), which is rounded to 0.01 eV.

Against the pure elements, E_f = 9.380 + (−8.702) = 0.68 ± 0.01 eV. It becomes 0.68 + (0.07) = 0.75 eV when fixed by the rival phases.

#### The Si interstitial, from void 6

##### Charge 0

VASP printed this energy after each step of the relaxation, in eV, and then these last iterations.

```
   1 F= -.39850603E+03 E0= -.39847588E+03  d E =-.603024E-01
   1 F= -.39861867E+03 E0= -.39859217E+03  d E =-.398619E+03
   2 F= -.39864955E+03 E0= -.39862482E+03  d E =-.398650E+03
   3 F= -.39866051E+03 E0= -.39863578E+03  d E =-.398661E+03
   4 F= -.39866516E+03 E0= -.39864095E+03  d E =-.398665E+03
   5 F= -.39867043E+03 E0= -.39864722E+03  d E =-.398670E+03
   6 F= -.39868134E+03 E0= -.39866105E+03  d E =-.398681E+03
   7 F= -.39870780E+03 E0= -.39869006E+03  d E =-.398708E+03
   8 F= -.39875057E+03 E0= -.39873465E+03  d E =-.398751E+03
   9 F= -.39874418E+03 E0= -.39872826E+03  d E =-.398744E+03
  10 F= -.39884476E+03 E0= -.39882838E+03  d E =-.398845E+03
  11 F= -.39887774E+03 E0= -.39886180E+03  d E =-.398878E+03
  12 F= -.39889529E+03 E0= -.39887917E+03  d E =-.398895E+03
  13 F= -.39890335E+03 E0= -.39888714E+03  d E =-.398903E+03
  14 F= -.39890998E+03 E0= -.39889399E+03  d E =-.398910E+03
  15 F= -.39891406E+03 E0= -.39889804E+03  d E =-.398914E+03
  16 F= -.39891689E+03 E0= -.39890078E+03  d E =-.398917E+03
  17 F= -.39891205E+03 E0= -.39889582E+03  d E =-.398912E+03
  18 F= -.39891786E+03 E0= -.39890172E+03  d E =-.398918E+03
   1 F= -.39891911E+03 E0= -.39890303E+03  d E =-.321598E-01

       N       E                     dE             d eps       ncg     rms          rms(c)
...
DAV:   6    -0.398921396895E+03    0.17001E-02   -0.17164E-02  3936   0.618E-01    0.287E-01
DAV:   7    -0.398920762848E+03    0.63405E-03   -0.44373E-03  3656   0.359E-01    0.196E-01
DAV:   8    -0.398919912421E+03    0.85043E-03   -0.29750E-03  3672   0.310E-01    0.138E-01
DAV:   9    -0.398919491644E+03    0.42078E-03   -0.15421E-03  3640   0.221E-01    0.746E-02
DAV:  10    -0.398919240733E+03    0.25091E-03   -0.40814E-04  3008   0.120E-01    0.516E-02
DAV:  11    -0.398919106682E+03    0.13405E-03   -0.22136E-04  2536   0.804E-02
   1 F= -.39891911E+03 E0= -.39890303E+03  d E =-.321598E-01

  free  energy   TOTEN  =      -398.91910668 eV
  energy  without entropy=     -398.88694687  energy(sigma->0) =     -398.90302678
```

It started from PET-MAD's structure, slightly shaken. In 20 steps F fell by 0.41 eV, E0 ended at −398.9030 eV, and the largest force ended at 0.061 eV/Å. The relaxation and the second sampling of k took 43 min of wall time on 16 CPU cores.

Its atoms are H 1 to 60, Si 61 to 67, Sc 68 to 71 and Ti 72 to 77. These are the relaxed atoms nearest to the defect, and any others that moved far.

| Atom | From the defect (Å) | Offset x, y, z (Å) | Moved (Å) |
|---|---|---|---|
| Si67 (the defect's) | 0.00 | 0.00 0.00 0.00 |  |
| H11 | 2.06 | 0.00 −1.95 −0.69 | 0.64 |
| Si66 | 2.33 | −1.95 1.21 −0.38 | 0.28 |
| Si63 | 2.33 | 1.95 1.21 −0.37 | 0.28 |
| Ti73 | 2.57 | 1.70 −1.26 −1.47 | 0.06 |
| Ti76 | 2.57 | −1.70 −1.26 −1.47 | 0.06 |
| Ti77 | 2.58 | 0.00 −2.30 1.15 | 0.15 |
| H28 | 2.60 | 2.41 −0.89 0.38 | 0.84 |
| H58 | 2.61 | −2.42 −0.88 0.38 | 0.85 |
| Sc71 | 2.65 | −1.68 −0.07 2.05 | 0.21 |
| Sc69 | 2.65 | 1.68 −0.07 2.05 | 0.21 |
| H13 | 2.71 | 0.00 1.18 2.43 | 0.11 |
| Ti74 | 2.71 | 0.00 2.53 0.98 | 0.04 |
| H26 | 2.93 | 0.00 −1.12 2.71 | 0.44 |
| H41 | 2.99 | 0.00 2.86 −0.86 | 0.75 |
| H9 | 3.41 | −1.71 −2.19 1.97 | 0.33 |
| H39 | 3.41 | 1.70 −2.20 1.97 | 0.32 |

E_defect − E_perfect = −398.9030 − (−390.2138) = −8.689 eV.

With the second sampling of k the same atoms gave this.

```
   1 F= -.39892817E+03 E0= -.39891090E+03  d E =-.345364E-01
```

There the difference is −398.9109 − (−390.2089) = −8.702 eV, which is the one used, as that mesh is denser. The error bar is √(0.013² + 0.001²), which is rounded to 0.01 eV.

Against the pure elements, E_f = −8.702 − (−8.702) = 0.00 ± 0.01 eV. It becomes 0.00 − (0.07) = −0.07 eV when fixed by the rival phases.

#### The Si-on-Sc antisite, on site Sc1

##### Charge 0

VASP printed this energy after each step of the relaxation, in eV, and then these last iterations.

```
   1 F= -.38377006E+03 E0= -.38374634E+03  d E =-.474413E-01
   1 F= -.38388683E+03 E0= -.38386239E+03  d E =-.383887E+03
   2 F= -.38391521E+03 E0= -.38389067E+03  d E =-.383915E+03
   3 F= -.38392749E+03 E0= -.38390306E+03  d E =-.383927E+03
   4 F= -.38393633E+03 E0= -.38391185E+03  d E =-.383936E+03
   5 F= -.38394119E+03 E0= -.38391676E+03  d E =-.383941E+03
   6 F= -.38394321E+03 E0= -.38391858E+03  d E =-.383943E+03
   7 F= -.38394475E+03 E0= -.38392002E+03  d E =-.383945E+03
   8 F= -.38394648E+03 E0= -.38392164E+03  d E =-.383946E+03
   9 F= -.38394802E+03 E0= -.38392308E+03  d E =-.383948E+03
  10 F= -.38394965E+03 E0= -.38392472E+03  d E =-.383950E+03
  11 F= -.38395108E+03 E0= -.38392626E+03  d E =-.383951E+03
  12 F= -.38395252E+03 E0= -.38392786E+03  d E =-.383953E+03
  13 F= -.38395382E+03 E0= -.38392905E+03  d E =-.383954E+03
  14 F= -.38395479E+03 E0= -.38392991E+03  d E =-.383955E+03
  15 F= -.38395557E+03 E0= -.38393053E+03  d E =-.383956E+03
  16 F= -.38395469E+03 E0= -.38392926E+03  d E =-.383955E+03
  17 F= -.38395689E+03 E0= -.38393175E+03  d E =-.383957E+03
  18 F= -.38395737E+03 E0= -.38393231E+03  d E =-.383957E+03
   1 F= -.38395839E+03 E0= -.38393344E+03  d E =-.498924E-01

       N       E                     dE             d eps       ncg     rms          rms(c)
...
DAV:   5    -0.383969792412E+03    0.37900E-01   -0.20438E-01  3728   0.188E+00    0.667E-01
DAV:   6    -0.383961345112E+03    0.84473E-02   -0.52155E-02  3832   0.115E+00    0.486E-01
DAV:   7    -0.383959634884E+03    0.17102E-02   -0.22023E-02  3688   0.723E-01    0.325E-01
DAV:   8    -0.383959067880E+03    0.56700E-03   -0.10128E-02  3656   0.522E-01    0.234E-01
DAV:   9    -0.383958464145E+03    0.60374E-03   -0.41608E-03  3632   0.324E-01    0.104E-01
DAV:  10    -0.383958390000E+03    0.74145E-04   -0.11038E-03  3184   0.149E-01
   1 F= -.38395839E+03 E0= -.38393344E+03  d E =-.498924E-01

  free  energy   TOTEN  =      -383.95839000 eV
  energy  without entropy=     -383.90849763  energy(sigma->0) =     -383.93344381
```

It started from PET-MAD's structure, slightly shaken. In 20 steps F fell by 0.19 eV, E0 ended at −383.9334 eV, and the largest force ended at 0.037 eV/Å. The relaxation and the second sampling of k took 28 min of wall time on 16 CPU cores.

Its atoms are H 1 to 60, Si 61 to 67, Sc 68 to 70 and Ti 71 to 76. These are the relaxed atoms nearest to the defect, and any others that moved far.

| Atom | From the defect (Å) | Offset x, y, z (Å) | Moved (Å) |
|---|---|---|---|
| Si64 (the defect's) | 0.00 | 0.00 0.00 0.00 | 0.61 |
| H30 | 1.67 | −1.12 −1.08 −0.60 | 0.04 |
| H27 | 1.67 | −1.15 1.08 −0.55 | 0.19 |
| Si62 | 2.40 | −1.06 −0.06 2.15 | 0.03 |
| H57 | 2.75 | 2.31 1.40 −0.51 | 0.15 |
| Ti74 | 2.76 | −1.03 −2.37 0.95 | 0.08 |
| H15 | 2.76 | 0.64 −2.69 0.11 | 0.62 |
| Ti71 | 2.79 | −1.04 2.41 0.94 | 0.14 |
| H60 | 2.79 | 2.35 −1.39 −0.58 | 0.33 |
| H24 | 2.82 | 0.71 −0.14 −2.73 | 0.53 |
| H45 | 2.97 | 0.63 2.89 0.31 | 0.20 |
| Sc69 | 3.00 | −3.00 0.04 −0.08 | 0.25 |
| Si66 | 3.10 | 2.26 −0.12 2.12 | 0.06 |
| Si61 | 3.13 | 0.65 1.49 2.68 | 0.10 |
| H12 | 3.42 | 0.48 0.14 −3.39 | 1.12 |
| H20 | 5.48 | −1.40 −0.18 −5.29 | 0.52 |
| H29 | 5.67 | −0.92 0.30 −5.59 | 0.57 |

E_defect − E_perfect = −383.9334 − (−390.2138) = 6.280 eV.

With the second sampling of k the same atoms gave this.

```
   1 F= -.38395506E+03 E0= -.38392534E+03  d E =-.594535E-01
```

There the difference is −383.9253 − (−390.2089) = 6.284 eV, which is the one used, as that mesh is denser. The error bar is √(0.003² + 0.001²), which is rounded to 0.01 eV.

Against the pure elements, E_f = 6.284 + (−11.085) − (−8.702) = 3.90 ± 0.01 eV. It becomes 3.90 + (−2.44) − (0.07) = 1.39 eV when fixed by the rival phases.

#### The Si-on-Ti antisite, on site Ti3

##### Charge 0

VASP printed this energy after each step of the relaxation, in eV, and then these last iterations.

```
   1 F= -.38285745E+03 E0= -.38284153E+03  d E =-.318233E-01
   1 F= -.38294432E+03 E0= -.38292799E+03  d E =-.382944E+03
   2 F= -.38298650E+03 E0= -.38297072E+03  d E =-.382986E+03
   3 F= -.38299221E+03 E0= -.38297657E+03  d E =-.382992E+03
   4 F= -.38299753E+03 E0= -.38298192E+03  d E =-.382998E+03
   5 F= -.38300120E+03 E0= -.38298562E+03  d E =-.383001E+03
   6 F= -.38300362E+03 E0= -.38298809E+03  d E =-.383004E+03
   7 F= -.38300559E+03 E0= -.38299020E+03  d E =-.383006E+03
   8 F= -.38300776E+03 E0= -.38299250E+03  d E =-.383008E+03
   9 F= -.38300972E+03 E0= -.38299448E+03  d E =-.383010E+03
  10 F= -.38301172E+03 E0= -.38299644E+03  d E =-.383012E+03
  11 F= -.38301319E+03 E0= -.38299795E+03  d E =-.383013E+03
  12 F= -.38301431E+03 E0= -.38299907E+03  d E =-.383014E+03
  13 F= -.38301309E+03 E0= -.38299784E+03  d E =-.383013E+03
  14 F= -.38301501E+03 E0= -.38299978E+03  d E =-.383015E+03
  15 F= -.38301596E+03 E0= -.38300073E+03  d E =-.383016E+03
  16 F= -.38301668E+03 E0= -.38300147E+03  d E =-.383017E+03
  17 F= -.38301771E+03 E0= -.38300248E+03  d E =-.383018E+03
   1 F= -.38301827E+03 E0= -.38300299E+03  d E =-.305525E-01

       N       E                     dE             d eps       ncg     rms          rms(c)
...
DAV:   2    -0.383056157371E+03   -0.16492E-01   -0.30078E-01  3832   0.259E+00    0.129E+00
DAV:   3    -0.383024952659E+03    0.31205E-01   -0.26797E-01  3808   0.147E+00    0.572E-01
DAV:   4    -0.383019926830E+03    0.50258E-02   -0.45577E-02  3656   0.993E-01    0.347E-01
DAV:   5    -0.383018523927E+03    0.14029E-02   -0.12167E-02  3720   0.510E-01    0.157E-01
DAV:   6    -0.383018398936E+03    0.12499E-03   -0.27253E-03  3560   0.247E-01    0.953E-02
DAV:   7    -0.383018269333E+03    0.12960E-03   -0.64758E-04  2672   0.127E-01
   1 F= -.38301827E+03 E0= -.38300299E+03  d E =-.305525E-01

  free  energy   TOTEN  =      -383.01826933 eV
  energy  without entropy=     -382.98771688  energy(sigma->0) =     -383.00299311
```

It started from PET-MAD's structure, slightly shaken. In 19 steps F fell by 0.16 eV, E0 ended at −383.0030 eV, and the largest force ended at 0.033 eV/Å. The relaxation and the second sampling of k took 24 min of wall time on 16 CPU cores.

Its atoms are H 1 to 60, Si 61 to 67, Sc 68 to 71 and Ti 72 to 76. These are the relaxed atoms nearest to the defect, and any others that moved far.

| Atom | From the defect (Å) | Offset x, y, z (Å) | Moved (Å) |
|---|---|---|---|
| Si64 (the defect's) | 0.00 | 0.00 0.00 0.00 | 0.68 |
| H56 | 1.54 | 0.00 1.02 1.16 | 0.98 |
| H41 | 1.83 | 0.00 1.57 −0.93 | 0.27 |
| Si63 | 2.36 | 1.98 −1.04 −0.75 | 0.30 |
| Si67 | 2.36 | −1.98 −1.04 −0.75 | 0.30 |
| H58 | 2.52 | 2.02 1.50 0.15 | 0.37 |
| H28 | 2.52 | −2.02 1.50 0.14 | 0.37 |
| H39 | 2.67 | −1.88 0.00 1.90 | 0.33 |
| H9 | 2.67 | 1.88 0.00 1.90 | 0.34 |
| H13 | 2.76 | 0.00 −1.19 2.49 | 0.58 |
| Ti75 | 2.83 | 1.69 1.41 −1.78 | 0.07 |
| Ti73 | 2.83 | −1.69 1.41 −1.79 | 0.07 |
| Sc71 | 3.06 | −1.55 −2.05 1.66 | 0.15 |
| Sc69 | 3.07 | 1.55 −2.06 1.66 | 0.14 |
| H10 | 4.70 | 1.41 −2.26 3.87 | 0.33 |
| H46 | 4.73 | −1.46 −2.28 3.87 | 0.36 |
| H40 | 4.73 | 1.14 2.57 3.81 | 0.38 |
| H16 | 4.74 | −1.19 2.53 3.83 | 0.40 |

E_defect − E_perfect = −383.0030 − (−390.2138) = 7.211 eV.

With the second sampling of k the same atoms gave this.

```
   1 F= -.38301567E+03 E0= -.38300079E+03  d E =-.297502E-01
```

There the difference is −383.0008 − (−390.2089) = 7.208 eV, which is the one used, as that mesh is denser. The error bar is √(0.003² + 0.001²), which is rounded to 0.01 eV.

Against the pure elements, E_f = 7.208 + (−12.697) − (−8.702) = 3.21 ± 0.01 eV. It becomes 3.21 + (−1.58) − (0.07) = 1.56 eV when fixed by the rival phases.

#### The Si-on-H antisite, on site H11

##### Charge 0

VASP printed this energy after each step of the relaxation, in eV, and then these last iterations.

```
   1 F= -.39565303E+03 E0= -.39562274E+03  d E =-.605680E-01
   1 F= -.39579067E+03 E0= -.39576488E+03  d E =-.395791E+03
   2 F= -.39582153E+03 E0= -.39579471E+03  d E =-.395822E+03
   3 F= -.39583103E+03 E0= -.39580431E+03  d E =-.395831E+03
   4 F= -.39583502E+03 E0= -.39580848E+03  d E =-.395835E+03
   5 F= -.39583842E+03 E0= -.39581186E+03  d E =-.395838E+03
   6 F= -.39584101E+03 E0= -.39581446E+03  d E =-.395841E+03
   7 F= -.39584233E+03 E0= -.39581582E+03  d E =-.395842E+03
   8 F= -.39584325E+03 E0= -.39581665E+03  d E =-.395843E+03
   9 F= -.39584410E+03 E0= -.39581755E+03  d E =-.395844E+03
  10 F= -.39584505E+03 E0= -.39581862E+03  d E =-.395845E+03
   1 F= -.39584589E+03 E0= -.39581939E+03  d E =-.529835E-01
   1 F= -.39584628E+03 E0= -.39581980E+03  d E =-.529716E-01

       N       E                     dE             d eps       ncg     rms          rms(c)
...
DAV:   2    -0.396105283730E+03   -0.22774E+00   -0.78669E-01  3928   0.442E+00    0.353E+00
DAV:   3    -0.395840599331E+03    0.26468E+00   -0.87010E-01  3928   0.266E+00    0.577E-01
DAV:   4    -0.395849885096E+03   -0.92858E-02   -0.52199E-02  3840   0.104E+00    0.460E-01
DAV:   5    -0.395846894022E+03    0.29911E-02   -0.13680E-02  3888   0.742E-01    0.213E-01
DAV:   6    -0.395846418367E+03    0.47566E-03   -0.32008E-03  3896   0.341E-01    0.131E-01
DAV:   7    -0.395846282582E+03    0.13578E-03   -0.12520E-03  3528   0.180E-01
   1 F= -.39584628E+03 E0= -.39581980E+03  d E =-.529716E-01

  free  energy   TOTEN  =      -395.84628258 eV
  energy  without entropy=     -395.79331098  energy(sigma->0) =     -395.81979678
```

It started from PET-MAD's structure, slightly shaken. In 13 steps F fell by 0.19 eV, E0 ended at −395.8198 eV, and the largest force ended at 0.078 eV/Å. The relaxation and the second sampling of k took 37 min of wall time on 16 CPU cores.

Its atoms are H 1 to 59, Si 60 to 66, Sc 67 to 70 and Ti 71 to 76. These are the relaxed atoms nearest to the defect, and any others that moved far.

| Atom | From the defect (Å) | Offset x, y, z (Å) | Moved (Å) |
|---|---|---|---|
| Si60 (the defect's) | 0.00 | 0.00 0.00 0.00 | 1.45 |
| Si63 | 2.35 | 2.00 1.18 −0.35 | 0.33 |
| Si66 | 2.35 | −2.00 1.18 −0.35 | 0.33 |
| H57 | 2.39 | −1.87 −1.36 0.61 | 0.21 |
| H27 | 2.40 | 1.88 −1.35 0.61 | 0.21 |
| Ti75 | 2.57 | −1.70 −1.29 −1.43 | 0.07 |
| Ti72 | 2.57 | 1.71 −1.29 −1.42 | 0.07 |
| Ti76 | 2.64 | −0.01 −2.33 1.24 | 0.18 |
| Ti73 | 2.65 | 0.00 2.41 1.10 | 0.11 |
| Sc68 | 2.69 | 1.66 0.02 2.11 | 0.10 |
| Sc70 | 2.69 | −1.67 0.02 2.11 | 0.09 |
| H12 | 2.82 | 0.00 1.14 2.57 | 0.20 |
| H25 | 2.94 | −0.01 −1.10 2.73 | 0.39 |
| Si62 | 3.14 | 0.00 −0.32 −3.13 | 0.06 |
| H40 | 3.20 | 0.01 3.13 −0.67 | 0.43 |

E_defect − E_perfect = −395.8198 − (−390.2138) = −5.606 eV.

With the second sampling of k the same atoms gave this.

```
   1 F= -.39586149E+03 E0= -.39583360E+03  d E =-.557903E-01
```

There the difference is −395.8336 − (−390.2089) = −5.625 eV, which is the one used, as that mesh is denser. The error bar is √(0.019² + 0.001²), which is rounded to 0.02 eV.

Against the pure elements, E_f = −5.625 − (−8.702) + (−3.399) = −0.32 ± 0.02 eV. It becomes −0.32 − (0.07) + (0.09) = −0.30 eV when fixed by the rival phases.

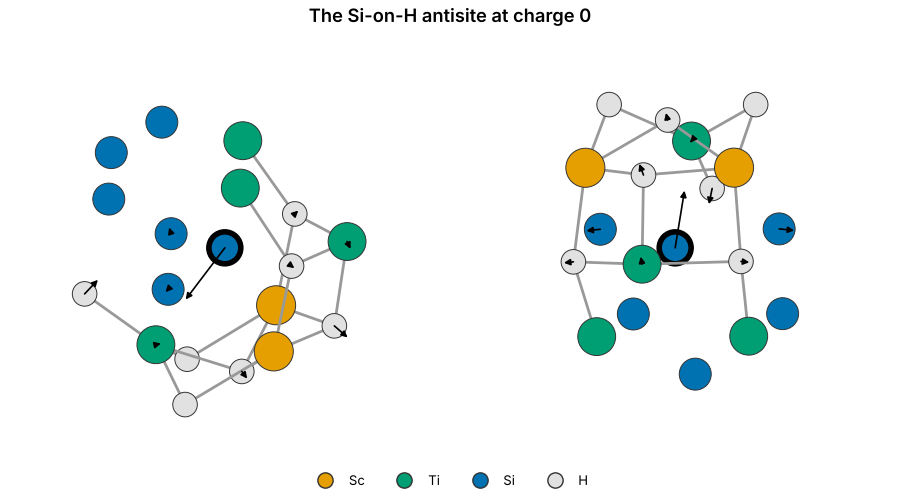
The relaxed atoms within 3.6 Å of the Si-on-H antisite at charge 0, in two views. The defect's own atom has a thick black ring. An arrow starts at an atom's new place and shows the move that brought it there, at true scale, where that is over 0.1 Å.

#### The H vacancy, on site H25

##### Charge 0

VASP printed this energy after each step of the relaxation, in eV, and then these last iterations.

```
   1 F= -.38644188E+03 E0= -.38641041E+03  d E =-.629352E-01
   1 F= -.38655666E+03 E0= -.38653019E+03  d E =-.386557E+03
   2 F= -.38664260E+03 E0= -.38661537E+03  d E =-.386643E+03
   3 F= -.38669014E+03 E0= -.38666155E+03  d E =-.386690E+03
   4 F= -.38671549E+03 E0= -.38668667E+03  d E =-.386715E+03
   5 F= -.38672262E+03 E0= -.38669374E+03  d E =-.386723E+03
   6 F= -.38672607E+03 E0= -.38669718E+03  d E =-.386726E+03
   7 F= -.38672982E+03 E0= -.38670064E+03  d E =-.386730E+03
   8 F= -.38673214E+03 E0= -.38670269E+03  d E =-.386732E+03
   9 F= -.38673407E+03 E0= -.38670419E+03  d E =-.386734E+03
  10 F= -.38673614E+03 E0= -.38670603E+03  d E =-.386736E+03
  11 F= -.38673960E+03 E0= -.38670868E+03  d E =-.386740E+03
  12 F= -.38674152E+03 E0= -.38671052E+03  d E =-.386742E+03
  13 F= -.38674401E+03 E0= -.38671257E+03  d E =-.386744E+03
  14 F= -.38674566E+03 E0= -.38671409E+03  d E =-.386746E+03
  15 F= -.38674751E+03 E0= -.38671560E+03  d E =-.386748E+03
  16 F= -.38674906E+03 E0= -.38671731E+03  d E =-.386749E+03
  17 F= -.38675100E+03 E0= -.38671937E+03  d E =-.386751E+03
  18 F= -.38675290E+03 E0= -.38672137E+03  d E =-.386753E+03
  19 F= -.38675417E+03 E0= -.38672264E+03  d E =-.386754E+03
   1 F= -.38675543E+03 E0= -.38672391E+03  d E =-.630380E-01

       N       E                     dE             d eps       ncg     rms          rms(c)
...
DAV:   5    -0.386757424635E+03    0.75010E-02   -0.49903E-02  3840   0.102E+00    0.418E-01
DAV:   6    -0.386755946192E+03    0.14784E-02   -0.13656E-02  3624   0.553E-01    0.259E-01
DAV:   7    -0.386755672202E+03    0.27399E-03   -0.33136E-03  3560   0.307E-01    0.163E-01
DAV:   8    -0.386755688077E+03   -0.15876E-04   -0.26427E-03  3536   0.268E-01    0.138E-01
DAV:   9    -0.386755427574E+03    0.26050E-03   -0.12359E-03  3176   0.199E-01    0.428E-02
DAV:  10    -0.386755433319E+03   -0.57454E-05   -0.20604E-04  2104   0.725E-02
   1 F= -.38675543E+03 E0= -.38672391E+03  d E =-.630380E-01

  free  energy   TOTEN  =      -386.75543332 eV
  energy  without entropy=     -386.69239529  energy(sigma->0) =     -386.72391431
```

It started from PET-MAD's structure, slightly shaken. In 21 steps F fell by 0.31 eV, E0 ended at −386.7239 eV, and the largest force ended at 0.056 eV/Å. The relaxation and the second sampling of k took 57 min of wall time on 16 CPU cores.

Its atoms are H 1 to 59, Si 60 to 65, Sc 66 to 69 and Ti 70 to 75. These are the relaxed atoms nearest to the defect, and any others that moved far.

| Atom | From the defect (Å) | Offset x, y, z (Å) | Moved (Å) |
|---|---|---|---|
| H30 | 2.21 | −0.17 1.13 −1.89 | 2.82 |
| H10 | 2.27 | 1.08 −1.89 −0.64 | 0.50 |
| H45 | 2.67 | −1.78 −1.92 −0.54 | 0.58 |
| H2 | 2.69 | −0.47 1.78 1.97 | 0.71 |
| H36 | 2.80 | −0.19 −1.88 2.06 | 0.38 |
| H39 | 2.86 | 1.75 2.22 −0.41 | 0.67 |
| H13 | 2.91 | −0.16 −1.51 −2.48 | 0.03 |
| H16 | 2.93 | 1.56 −2.44 −0.43 | 0.39 |
| H7 | 3.11 | −0.26 2.48 1.85 | 0.38 |
| H9 | 3.13 | 1.54 −0.05 −2.72 | 0.26 |
| H54 | 3.27 | 3.27 0.02 −0.05 | 0.09 |
| H38 | 3.30 | −1.86 −0.05 −2.73 | 0.27 |
| H1 | 3.42 | −3.35 0.11 0.68 | 0.09 |
| H31 | 3.45 | −0.58 −2.43 2.37 | 0.40 |
| H55 | 4.17 | −0.16 1.77 −3.77 | 1.40 |
| H27 | 4.94 | −2.09 1.03 −4.35 | 0.31 |
| H11 | 6.46 | 3.20 0.32 −5.60 | 0.60 |

E_defect − E_perfect = −386.7239 − (−390.2138) = 3.490 eV.

With the second sampling of k the same atoms gave this.

```
   1 F= -.38676027E+03 E0= -.38672992E+03  d E =-.606884E-01
```

There the difference is −386.7299 − (−390.2089) = 3.479 eV, which is the one used, as that mesh is denser. The error bar is √(0.011² + 0.002²), which is rounded to 0.01 eV.

Against the pure elements, E_f = 3.479 + (−3.399) = 0.08 ± 0.01 eV. It becomes 0.08 + (0.09) = 0.17 eV when fixed by the rival phases.

#### The H interstitial, from void 4

##### Charge 0

VASP printed this energy after each step of the relaxation, in eV, and then these last iterations.

```
   1 F= -.39356774E+03 E0= -.39353525E+03  d E =-.649930E-01
   1 F= -.39363192E+03 E0= -.39360014E+03  d E =-.393632E+03
   2 F= -.39364575E+03 E0= -.39361424E+03  d E =-.393646E+03
   3 F= -.39364927E+03 E0= -.39361797E+03  d E =-.393649E+03
   4 F= -.39365053E+03 E0= -.39361928E+03  d E =-.393651E+03
   5 F= -.39365135E+03 E0= -.39362009E+03  d E =-.393651E+03
   6 F= -.39365116E+03 E0= -.39361994E+03  d E =-.393651E+03
   7 F= -.39365169E+03 E0= -.39362050E+03  d E =-.393652E+03
   8 F= -.39365121E+03 E0= -.39361996E+03  d E =-.393651E+03
   9 F= -.39365191E+03 E0= -.39362065E+03  d E =-.393652E+03
   1 F= -.39365218E+03 E0= -.39362093E+03  d E =-.624874E-01

       N       E                     dE             d eps       ncg     rms          rms(c)
...
DAV:   2    -0.393891674262E+03   -0.20934E+00   -0.12798E+00  3952   0.459E+00    0.324E+00
DAV:   3    -0.393646551221E+03    0.24512E+00   -0.64986E-01  3840   0.247E+00    0.418E-01
DAV:   4    -0.393653742960E+03   -0.71917E-02   -0.36827E-02  3936   0.927E-01    0.310E-01
DAV:   5    -0.393652489560E+03    0.12534E-02   -0.97204E-03  3920   0.508E-01    0.166E-01
DAV:   6    -0.393652285420E+03    0.20414E-03   -0.27067E-03  3624   0.246E-01    0.111E-01
DAV:   7    -0.393652176497E+03    0.10892E-03   -0.57850E-04  2944   0.116E-01
   1 F= -.39365218E+03 E0= -.39362093E+03  d E =-.624874E-01

  free  energy   TOTEN  =      -393.65217650 eV
  energy  without entropy=     -393.58968906  energy(sigma->0) =     -393.62093278
```

It started from PET-MAD's structure, slightly shaken. In 11 steps F fell by 0.08 eV, E0 ended at −393.6209 eV, and the largest force ended at 0.044 eV/Å. The relaxation and the second sampling of k took 17 min of wall time on 16 CPU cores.

Its atoms are H 1 to 61, Si 62 to 67, Sc 68 to 71 and Ti 72 to 77. These are the relaxed atoms nearest to the defect, and any others that moved far.

| Atom | From the defect (Å) | Offset x, y, z (Å) | Moved (Å) |
|---|---|---|---|
| H61 (the defect's) | 0.00 | 0.00 0.00 0.00 |  |
| Si64 | 1.80 | 1.79 −0.02 −0.10 | 0.12 |
| Si67 | 1.80 | −1.80 −0.02 −0.10 | 0.13 |
| Ti74 | 1.82 | 0.00 1.31 1.26 | 0.06 |
| H41 | 2.30 | 0.00 2.26 −0.40 | 0.15 |
| H11 | 2.41 | 0.00 −2.39 −0.32 | 0.10 |
| H13 | 2.55 | 0.00 −0.04 2.55 | 0.06 |
| Si62 | 2.94 | 1.67 0.12 −2.42 | 0.04 |
| Si65 | 2.94 | −1.67 0.12 −2.42 | 0.04 |
| H28 | 3.05 | −1.68 2.42 0.80 | 0.02 |
| H58 | 3.05 | 1.68 2.42 0.80 | 0.02 |
| Sc69 | 3.09 | 1.70 −1.07 2.35 | 0.05 |
| Sc71 | 3.09 | −1.70 −1.07 2.35 | 0.05 |
| H9 | 3.10 | 1.66 1.20 2.33 | 0.01 |

E_defect − E_perfect = −393.6209 − (−390.2138) = −3.407 eV.

With the second sampling of k the same atoms gave this.

```
   1 F= -.39366217E+03 E0= -.39363520E+03  d E =-.539475E-01
```

There the difference is −393.6352 − (−390.2089) = −3.426 eV, which is the one used, as that mesh is denser. The error bar is √(0.019² + 0.000²), which is rounded to 0.02 eV.

Against the pure elements, E_f = −3.426 − (−3.399) = −0.03 ± 0.02 eV. It becomes −0.03 − (0.09) = −0.12 eV when fixed by the rival phases.

#### The H-on-Si antisite, on site Si2

##### Charge 0

VASP printed this energy after each step of the relaxation, in eV, and then these last iterations.

```
   1 F= -.38430568E+03 E0= -.38427486E+03  d E =-.616393E-01
   1 F= -.38440030E+03 E0= -.38436985E+03  d E =-.384400E+03
   2 F= -.38442538E+03 E0= -.38439501E+03  d E =-.384425E+03
   3 F= -.38443519E+03 E0= -.38440480E+03  d E =-.384435E+03
   4 F= -.38443948E+03 E0= -.38440910E+03  d E =-.384439E+03
   5 F= -.38444197E+03 E0= -.38441165E+03  d E =-.384442E+03
   6 F= -.38444362E+03 E0= -.38441340E+03  d E =-.384444E+03
   7 F= -.38444507E+03 E0= -.38441490E+03  d E =-.384445E+03
   8 F= -.38444662E+03 E0= -.38441666E+03  d E =-.384447E+03
   9 F= -.38444740E+03 E0= -.38441759E+03  d E =-.384447E+03
  10 F= -.38444760E+03 E0= -.38441797E+03  d E =-.384448E+03
  11 F= -.38444828E+03 E0= -.38441857E+03  d E =-.384448E+03
  12 F= -.38444871E+03 E0= -.38441894E+03  d E =-.384449E+03
   1 F= -.38444929E+03 E0= -.38441954E+03  d E =-.594816E-01

       N       E                     dE             d eps       ncg     rms          rms(c)
...
DAV:   5    -0.384451557510E+03    0.11936E-02   -0.16862E-02  3792   0.636E-01    0.331E-01
DAV:   6    -0.384450201334E+03    0.13562E-02   -0.83472E-03  3528   0.392E-01    0.161E-01
DAV:   7    -0.384449787654E+03    0.41368E-03   -0.17236E-03  3368   0.183E-01    0.952E-02
DAV:   8    -0.384449627770E+03    0.15988E-03   -0.13197E-03  3232   0.183E-01    0.112E-01
DAV:   9    -0.384449312591E+03    0.31518E-03   -0.88823E-04  2912   0.143E-01    0.311E-02
DAV:  10    -0.384449285221E+03    0.27369E-04   -0.24033E-04  2096   0.609E-02
   1 F= -.38444929E+03 E0= -.38441954E+03  d E =-.594816E-01

  free  energy   TOTEN  =      -384.44928522 eV
  energy  without entropy=     -384.38980360  energy(sigma->0) =     -384.41954441
```

It started from PET-MAD's structure, slightly shaken. In 14 steps F fell by 0.14 eV, E0 ended at −384.4195 eV, and the largest force ended at 0.025 eV/Å. The relaxation and the second sampling of k took 24 min of wall time on 16 CPU cores.

Its atoms are H 1 to 61, Si 62 to 66, Sc 67 to 70 and Ti 71 to 76. These are the relaxed atoms nearest to the defect, and any others that moved far.

| Atom | From the defect (Å) | Offset x, y, z (Å) | Moved (Å) |
|---|---|---|---|
| H31 (the defect's) | 0.00 | 0.00 0.00 0.00 | 1.26 |
| Ti74 | 1.87 | 0.00 −1.08 −1.53 | 0.32 |
| Ti72 | 1.95 | 1.65 0.06 1.04 | 0.11 |
| Ti75 | 1.95 | −1.65 0.06 1.03 | 0.11 |
| H11 | 1.96 | 0.00 0.21 1.95 | 0.11 |
| H30 | 2.67 | 0.00 0.42 −2.63 | 0.76 |
| Si64 | 2.92 | −1.37 2.58 −0.18 | 0.33 |
| Si62 | 2.93 | 1.37 2.58 −0.18 | 0.33 |
| H15 | 3.09 | 1.64 −0.74 −2.51 | 0.19 |
| H46 | 3.09 | −1.64 −0.75 −2.51 | 0.18 |
| Sc69 | 3.43 | −1.72 1.37 −2.64 | 0.20 |
| Sc67 | 3.44 | 1.73 1.38 −2.63 | 0.20 |
| H28 | 3.45 | 1.73 0.10 2.98 | 0.11 |
| H59 | 3.45 | −1.74 0.10 2.97 | 0.11 |
| H42 | 3.79 | 3.35 −0.33 1.73 | 0.47 |

E_defect − E_perfect = −384.4195 − (−390.2138) = 5.794 eV.

With the second sampling of k the same atoms gave this.

```
   1 F= -.38446419E+03 E0= -.38443805E+03  d E =-.522753E-01
```

There the difference is −384.4380 − (−390.2089) = 5.771 eV, which is the one used, as that mesh is denser. The error bar is √(0.023² + 0.000²), which is rounded to 0.03 eV.

Against the pure elements, E_f = 5.771 + (−8.702) − (−3.399) = 0.47 ± 0.03 eV. It becomes 0.47 + (0.07) − (0.09) = 0.45 eV when fixed by the rival phases.

### All the formation energies

| Defect | fixed by the rival phases (eV) | Error bar (eV) |
|---|---|---|
| Sc vacancy | 0.35 | 0.01 |
| Sc interstitial | 1.14 | 0.02 |
| Sc-on-Ti antisite | 0.23 | 0.02 |
| Sc-on-Si antisite | 1.97 | 0.02 |
| Ti vacancy | −0.13 | 0.01 |
| Ti interstitial | 1.43 | 0.03 |
| Ti-on-Sc antisite | 0.00 | 0.02 |
| Ti-on-Si antisite | 1.17 | 0.01 |
| Si vacancy | 0.75 | 0.01 |
| Si interstitial | −0.07 | 0.01 |
| Si-on-Sc antisite | 1.39 | 0.01 |
| Si-on-Ti antisite | 1.56 | 0.01 |
| Si-on-H antisite | −0.30 | 0.02 |
| H vacancy | 0.17 | 0.01 |
| H interstitial | −0.12 | 0.02 |
| H-on-Si antisite | 0.45 | 0.03 |

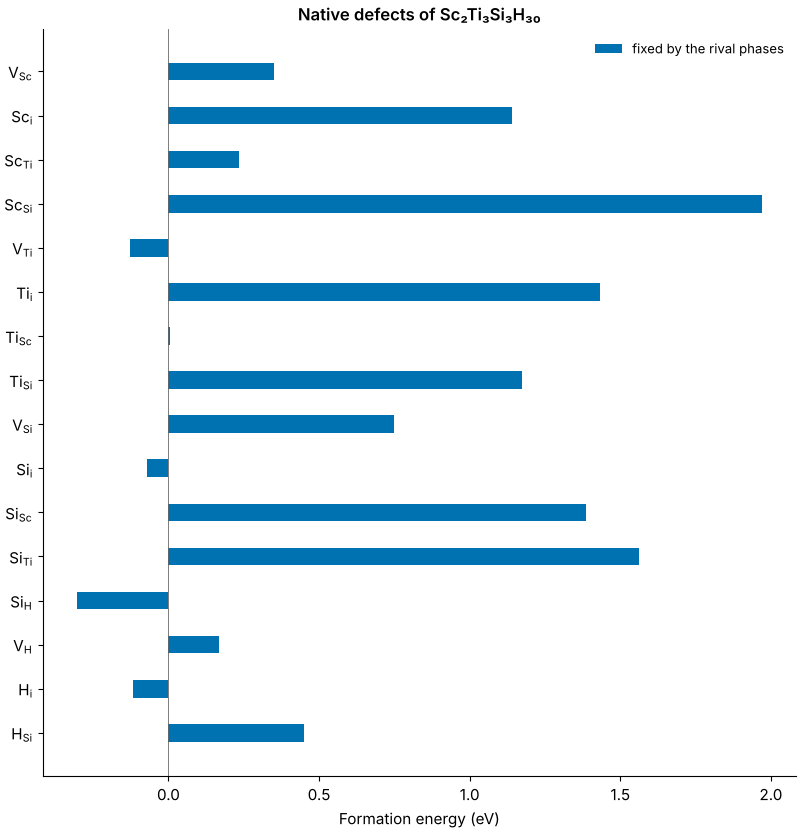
Each defect's formation energy at the chemical potentials that the neighbouring phases fix. V is a vacancy. A subscript i marks an interstitial. A pair of elements is an atom of the first on a site of the second.

### Disorder that keeps the composition

A set of defects that keeps the composition has an energy that depends on no chemical potential. Its members are far apart. In its error bar their changes with k add with their signs.

| Set | Defects | Their E_f against the pure elements (eV) | Sum (eV) | For each defect (eV) |
|---|---|---|---|---|
| H Frenkel pair | H vacancy, H interstitial | (0.08) + (−0.03) | 0.05 ± 0.03 | 0.03 |
| Si–H exchange | Si-on-H antisite, H-on-Si antisite | (−0.32) + (0.47) | 0.15 ± 0.05 | 0.07 |
| Sc–Ti exchange | Sc-on-Ti antisite, Ti-on-Sc antisite | (−0.63) + (0.87) | 0.24 ± 0.04 | 0.12 |
| Schottky set | 30 × H vacancy, 2 × Sc vacancy, 3 × Si vacancy, 3 × Ti vacancy | 30 × (0.08) + 2 × (2.80) + 3 × (0.68) + 3 × (1.45), with 38 atoms returned to the crystal at −0.178 each | 7.62 ± 0.37 | 0.20 |
| Si Frenkel pair | Si vacancy, Si interstitial | (0.68) + (0.00) | 0.68 ± 0.03 | 0.34 |
| Ti Frenkel pair | Ti vacancy, Ti interstitial | (1.45) + (−0.15) | 1.30 ± 0.03 | 0.65 |
| Sc Frenkel pair | Sc vacancy, Sc interstitial | (2.80) + (−1.30) | 1.49 ± 0.03 | 0.75 |
| Ti–Si exchange | Ti-on-Si antisite, Si-on-Ti antisite | (−0.48) + (3.21) | 2.73 ± 0.01 | 1.37 |
| Sc–Si exchange | Sc-on-Si antisite, Si-on-Sc antisite | (−0.55) + (3.90) | 3.35 ± 0.02 | 1.68 |

### Limits

The supercell has 76 atoms, and no larger one was tried. Each kind was calculated on one site, from one start. Clusters and impurities are left out, so the cheapest defect is only that among defects of single atoms. The crystal has covalent Si–Si bonds, so a defect of a whole bonded group, which wasn't tried, could be cheaper. The error bars cover the k-points, and the unfinished relaxation, and leave out the cell's size, the functional and any lower minimum that no start found.
